# Simulated properties of MgCu2Se3O8, polymorph S817

The nominal charges in MgCu2Se3O8 are Mg +2, Cu +1, Se +4 and O -2. A structure search gave the polymorphs and their orderings their names. “The learned potential” is the interatomic potential of that search. Our DFT code, like VASP, is a plane-wave DFT code. These logs supplement a report on the compound, whose other calculations supply the inputs that aren't derived here.

S817, an ordered state, as relaxed in r²SCAN+rVV10 with no U, in fractional coordinates:
P1; a 5.327, b 6.370, c 7.276, α 65.1, β 70.4, γ 81.4
Mg 0.693 0.752 0.101
Cu 0.532 0.444 0.576
Cu 0.939 0.604 0.763
Se 0.526 0.307 0.057
Se 0.332 0.978 0.719
Se 0.076 0.751 0.385
O 0.259 0.218 0.777
O 0.773 0.431 0.080
O 0.492 0.804 0.892
O 0.027 0.843 0.831
O 0.360 0.577 0.355
O 0.846 0.613 0.356
O 0.596 0.028 0.169
O 0.705 0.387 0.780
Mg has 6 O at 1.98–2.11 Å; Cu has 3 or 4 O at 1.88–2.03 Å; Se has 2 or 3 O at 1.65–1.80 Å; Cu–Se contacts of 2.38 Å.
By those neighbours, no two Mg share an anion; the Cu polyhedra share corners with one another and form isolated groups; no two Se share an anion. All the bonds between cations and anions together form a three-dimensional network.

A calculation below may use another cell or other axes, or relax the structure again.

## Magnetism of MgCu2Se3O8, polymorph S817

The report has this polymorph's magnetic study, which fixed its Hubbard U as follows.

Our DFT code, linear response in r²SCAN+U, polymorph S817, in a first state, with U in = Cu 4.0 eV, cell repeated 2×2×1
Crystal: 56 atoms, lattice volume = 843.917 Å³
Cu (atom 9 and its equivalents): n₀ = 9.5053, χ₀ = -0.3317 eV⁻¹, χ = -0.0761 eV⁻¹, U = 9.430 eV
Cu (atom 10 and its equivalents): n₀ = 9.5972, χ₀ = -0.2224 eV⁻¹, χ = -0.0684 eV⁻¹, U = 9.033 eV

Our DFT code, linear response in r²SCAN+U, polymorph S817, in the lowest state of an earlier search, with U in = Cu 9.23 eV, cell repeated 2×2×1
Crystal: 56 atoms, lattice volume = 843.917 Å³
Cu (atom 9 and its equivalents): n₀ = 9.1938, χ₀ = -0.0662 eV⁻¹, χ = -0.0560 eV⁻¹, U = 2.725 eV
Cu (atom 10 and its equivalents): n₀ = 9.4590, χ₀ = -0.1382 eV⁻¹, χ = -0.0860 eV⁻¹, U = 4.385 eV

Our DFT code, linear response in r²SCAN+U, polymorph S817, in the lowest state of that study, with U in = Cu 3.55 eV, cell repeated 2×2×1
Crystal: 56 atoms, lattice volume = 843.917 Å³
Cu (atom 9 and its equivalents): n₀ = 9.2765, χ₀ = -0.1010 eV⁻¹, χ = -0.0744 eV⁻¹, U = 3.506 eV
Cu (atom 10 and its equivalents): n₀ = 9.4381, χ₀ = -0.1486 eV⁻¹, χ = -0.0909 eV⁻¹, U = 4.244 eV

U by element, polymorph S817. The U used comes from the state before the last search, as the mean over that element's sites, and the last column is how far it moves when recalculated in that search's lowest state
element  U used (eV)  from             change (eV)
Cu       3.55         linear response  0.33

## The Hubbard U of MgCu2Se3O8, polymorph S817

Semilocal functionals spread the electrons of a partly filled d or f shell too far, because each electron partly repels itself. DFT+U adds a penalty on fractional occupations of that shell, and its strength U has to come from somewhere. Here it is calculated in two ways, in VASP 6.6.1 with r²SCAN.

The structure is polymorph S817. These are its lattice vectors in Å, and its atoms with their fractional coordinates:

```
   5.3269    0.0067   -0.0417
   0.9479    6.2992    0.0001
   2.4844    2.7251    6.2725
1 O 0.2593 0.2185 0.7772
2 O 0.7733 0.4313 0.0798
3 O 0.4918 0.8042 0.8919
4 O 0.0272 0.8431 0.8309
5 O 0.3600 0.5775 0.3550
6 O 0.8460 0.6129 0.3561
7 O 0.5963 0.0283 0.1689
8 O 0.7052 0.3867 0.7798
9 Mg 0.6928 0.7516 0.1007
10 Cu 0.5318 0.4438 0.5762
11 Cu 0.9388 0.6042 0.7626
12 Se 0.5259 0.3067 0.0569
13 Se 0.3324 0.9782 0.7188
14 Se 0.0760 0.7512 0.3851
```

### The U that matches a hybrid functional

A hybrid functional removes part of the same self-interaction error as a U does, with no parameter for each element. So one way to fix U is to ask at which value r²SCAN+U leaves the same moment on the open shell as HSE06 does. That moment measures how far the shell's electrons are shared with its neighbours. All these runs have the cell of 14 atoms, a 3×2×2 k-mesh and a cutoff of 500 eV, so that they can be compared directly. The U has Dudarev's form, in which it stands for U − J. Every run starts from the orbitals at U = 4 eV, directly or through its neighbours in U, and is restarted if it doesn't settle, sometimes from free atoms. The inputs shown are excerpts, and the cycles shown are the last start's last. HSE06 has PRECFOCK = Fast. In the tables of moments, ion 10 is Cu, ion 11 is Cu.

#### r²SCAN+U at U = 0 eV

```
DAV:   8    -0.131749031232E+03   -0.56028E-05   -0.19386E-04  3216   0.388E-01    0.431E-02
DAV:   9    -0.131749043959E+03   -0.12726E-04   -0.70165E-05  1992   0.268E-01
   1 F= -.13174904E+03 E0= -.13174904E+03  d E =-.427591E-22  mag=     0.0000

 magnetization (x)
# of ion       s       p       d       f       tot
   10       -0.005  -0.007   0.530  -0.000   0.518
   11        0.005   0.005  -0.429   0.000  -0.418
```

| Spin | Highest filled level (eV) | Lowest empty level (eV) |
| --- | --- | --- |
| 1 | 1.9272 | 3.2951 |
| 2 | 2.4123 | 3.4526 |

The gap is 3.2951 − (2.4123) = 0.8828 eV.

#### r²SCAN+U at U = 2 eV

```
DAV:   8    -0.130266786851E+03   -0.40809E-04   -0.27142E-04  3376   0.383E-01    0.520E-02
DAV:   9    -0.130266773545E+03    0.13306E-04   -0.96947E-05  2784   0.267E-01
   1 F= -.13026677E+03 E0= -.13026677E+03  d E =-.404410E-36  mag=     0.0000

 magnetization (x)
# of ion       s       p       d       f       tot
   10       -0.004  -0.007   0.622  -0.000   0.611
   11        0.005   0.006  -0.515   0.000  -0.503
```

| Spin | Highest filled level (eV) | Lowest empty level (eV) |
| --- | --- | --- |
| 1 | 1.7499 | 3.5189 |
| 2 | 2.2431 | 3.7865 |

The gap is 3.5189 − (2.2431) = 1.2758 eV.

#### r²SCAN+U at U = 4 eV

```
ENCUT = 500
LASPH = True
LMAXMIX = 6
EDIFF = 1.4e-05
ISMEAR = 0
SIGMA = 0.03
ISPIN = 2
LDAU = True
LDAUTYPE = 2
LDAUL = -1 -1 2 -1
LDAUU = 0 0 4 0
LDAUJ = 0 0 0 0
METAGGA = R2SCAN
ISTART = 0
ICHARG = 2
```

```
DAV:  20    -0.128916917085E+03   -0.23340E-04   -0.13668E-05  1912   0.850E-02    0.514E-03
DAV:  21    -0.128916925739E+03   -0.86547E-05   -0.66112E-06  1504   0.719E-02
   1 F= -.12891693E+03 E0= -.12891693E+03  d E =-.654260E-62  mag=    -0.0000

 magnetization (x)
# of ion       s       p       d       f       tot
   10       -0.004  -0.006   0.696  -0.000   0.687
   11        0.005   0.006  -0.589   0.000  -0.578
```

| Spin | Highest filled level (eV) | Lowest empty level (eV) |
| --- | --- | --- |
| 1 | 1.7464 | 3.8054 |
| 2 | 2.1611 | 4.2028 |

The gap is 3.8054 − (2.1611) = 1.6443 eV.

#### r²SCAN+U at U = 6 eV

```
DAV:  12    -0.127700705399E+03    0.14993E-04   -0.28845E-05  1600   0.204E-01    0.520E-03
DAV:  13    -0.127700709988E+03   -0.45890E-05   -0.16754E-05  1352   0.797E-02
   1 F= -.12770071E+03 E0= -.12770071E+03  d E =-.773967E-56  mag=     0.0000

 magnetization (x)
# of ion       s       p       d       f       tot
   10       -0.002  -0.004   0.762  -0.000   0.755
   11        0.004   0.005  -0.669   0.000  -0.660
```

| Spin | Highest filled level (eV) | Lowest empty level (eV) |
| --- | --- | --- |
| 1 | 1.8225 | 4.2131 |
| 2 | 2.1384 | 4.7054 |

The gap is 4.2131 − (2.1384) = 2.0747 eV.

#### r²SCAN+U at U = 8 eV

```
DAV:  10    -0.126625148183E+03   -0.24269E-04   -0.69959E-04  3592   0.595E-01    0.257E-02
DAV:  11    -0.126625152861E+03   -0.46782E-05   -0.23316E-05  2008   0.131E-01
   1 F= -.12662515E+03 E0= -.12662515E+03  d E =-.375465E-44  mag=     0.0000

 magnetization (x)
# of ion       s       p       d       f       tot
   10       -0.001  -0.002   0.818  -0.000   0.814
   11        0.003   0.004  -0.752   0.000  -0.746
```

| Spin | Highest filled level (eV) | Lowest empty level (eV) |
| --- | --- | --- |
| 1 | 1.9317 | 4.7508 |
| 2 | 2.1490 | 5.2372 |

The gap is 4.7508 − (2.1490) = 2.6018 eV.

#### r²SCAN+U at U = 10 eV

```
DAV:  10    -0.125688452762E+03   -0.31153E-04   -0.28771E-05  1848   0.194E-01    0.300E-02
DAV:  11    -0.125688461915E+03   -0.91525E-05   -0.89369E-05  2584   0.319E-01
   1 F= -.12568846E+03 E0= -.12568846E+03  d E =-.398610E-35  mag=     0.0000

 magnetization (x)
# of ion       s       p       d       f       tot
   10        0.000  -0.000   0.861  -0.000   0.861
   11        0.001   0.002  -0.823   0.000  -0.821
```

| Spin | Highest filled level (eV) | Lowest empty level (eV) |
| --- | --- | --- |
| 1 | 2.0279 | 5.0860 |
| 2 | 2.1609 | 5.2537 |

The gap is 5.0860 − (2.1609) = 2.9251 eV.

#### HSE06

```
ENCUT = 500
LASPH = True
LMAXMIX = 6
EDIFF = 5.6e-05
ISMEAR = 0
SIGMA = 0.03
ISPIN = 2
GGA = PE
LHFCALC = True
HFSCREEN = 0.20787
PRECFOCK = Fast
ISTART = 1
ICHARG = 0
```

```
DAV:   8    -0.923716798151E+02    0.74866E-04   -0.85157E-05  1704   0.244E-01    0.864E-02
DAV:   9    -0.923716491392E+02    0.30676E-04   -0.10407E-04  2032   0.159E-01
   1 F= -.92371649E+02 E0= -.92371649E+02  d E =-.425241E-11  mag=     0.0000

 magnetization (x)
# of ion       s       p       d       f       tot
   10       -0.005  -0.007   0.699   0.000   0.687
   11        0.006   0.007  -0.592  -0.000  -0.579
```

| Spin | Highest filled level (eV) | Lowest empty level (eV) |
| --- | --- | --- |
| 1 | 1.2127 | 4.0967 |
| 2 | 1.6660 | 4.5155 |

The gap is 4.0967 − (1.6660) = 2.4307 eV.

#### Matching

The gap matches HSE06's at U = 6 + 2 × (2.4307 − 2.0747) / (2.6018 − 2.0747) = 7.35 eV. Between those runs, 0.1 eV of gap is worth 0.38 eV of U.

The gap reaches half of HSE06's at U = 0 + 2 × (1.2153 − 0.8828) / (1.2758 − 0.8828) = 1.69 eV. No shell that gets a U is given a lower one, so that the crystal stays clearly an insulator, as it is in HSE06.

Cu's mean moment is 0.6455 μB in HSE06, and 0.6425 and 0.7155 at U = 4 and 6 eV. So U = 4 + 2 × (0.6455 − 0.6425) / (0.7155 − 0.6425) = 4.08 eV. Atom by atom the same working gives 4.09, 4.08, and those that match have a standard deviation of 0.01 eV. The moment changes by 0.0365 μB per eV there, so its last printed digit is worth 0.03 eV. In quadrature these give ± 0.03 eV, which is numerical only.

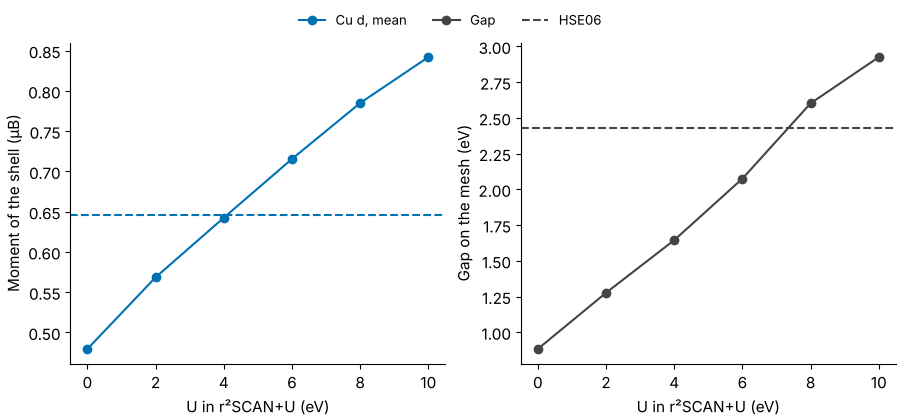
The open shell's moment (left) and the gap (right) in r²SCAN+U against U. The dashed lines are HSE06's values on the same cell and k-mesh.

### Linear response

The exact energy is straight between whole numbers of electrons, and a semilocal functional's is curved. DFT+U assumes that the same should hold for one shell. Linear response measures that curvature. The levels of one atom's shell are lowered by a small amount α, and the shell's electrons N are counted. With the density held the answer is χ₀ = dN/dα, which comes from the orbitals mixing anew, and in a metal also from their refilling. Once the density is self-consistent it is χ, which the electrons' repulsion has made smaller. Then U = 1/χ − 1/χ₀. In VASP the shift is LDAUTYPE = 3, whose LDAUU and LDAUJ lower the two spins' levels. It can't be joined with a U, so the state that answers is plain r²SCAN's. A meta-GGA's potential depends on the kinetic-energy density too, so that is held along with the density. The occupation matrices are held with them, which is why the bare count is read from the table of charges. Only the shifted atom's own answer is inverted, and not the matrix over all sites.

#### Cu (atom 10), in a cell of 14 atoms

The cell is the primitive one, which puts the shifted atom's nearest image 5.33 Å away, and the k-mesh is 3×3×3. The shifted atom is made a species of its own, so these outputs number the ions anew, with it as ion 1. Of the other Cu, ion 14 lies 3.19 Å from it.

The main lines of the ground state's input and its cycles, both from its last start if it needed several, the shell's occupation matrix for each spin, and the charges and moments:

```
ENCUT = 500
LASPH = True
LMAXMIX = 6
EDIFF = 2.8e-07
ISMEAR = 0
SIGMA = 0.03
ISPIN = 2
METAGGA = R2SCAN
LDAU = True
LDAUTYPE = 3
LDAUL = 2 -1 -1 -1 2
LDAUU = 0 0 0 0 0
LDAUJ = 0 0 0 0 0
ISTART = 0
ICHARG = 2
```

```
       N       E                     dE             d eps       ncg     rms          rms(c)
DAV:   1     0.219319764977E+04    0.21932E+04   -0.52151E+04  4368   0.202E+03
DAV:   2     0.230836966659E+03   -0.19624E+04   -0.18489E+04  5474   0.929E+02
DAV:   3    -0.144721669455E+03   -0.37556E+03   -0.35752E+03  6848   0.479E+02
DAV:   4    -0.175759821416E+03   -0.31038E+02   -0.30309E+02  7016   0.150E+02
DAV:   5    -0.177043612875E+03   -0.12838E+01   -0.12555E+01  7040   0.337E+01
DAV:   6    -0.177125151604E+03   -0.81539E-01   -0.80060E-01  6904   0.803E+00    0.255E+01
DAV:   7    -0.135050846310E+03    0.42074E+02   -0.43759E+01  6512   0.148E+02    0.148E+01
DAV:   8    -0.132109550833E+03    0.29413E+01   -0.14845E+01  6720   0.732E+01    0.844E+00
DAV:   9    -0.131604110033E+03    0.50544E+00   -0.55589E+00  7168   0.485E+01    0.617E+00
DAV:  10    -0.131648446418E+03   -0.44336E-01   -0.11584E+00  6488   0.288E+01    0.491E+00
DAV:  11    -0.131742357350E+03   -0.93911E-01   -0.59163E-01  7312   0.174E+01    0.177E+00
DAV:  12    -0.131740503673E+03    0.18537E-02   -0.19281E-01  6824   0.143E+01    0.587E-01
DAV:  13    -0.131748002537E+03   -0.74989E-02   -0.44948E-02  6680   0.535E+00    0.466E-01
DAV:  14    -0.131747969121E+03    0.33417E-04   -0.94988E-03  6912   0.365E+00    0.203E-01
DAV:  15    -0.131748319990E+03   -0.35087E-03   -0.33569E-03  6880   0.160E+00    0.114E-01
DAV:  16    -0.131748571641E+03   -0.25165E-03   -0.64054E-04  6520   0.302E-01    0.641E-02
DAV:  17    -0.131748671495E+03   -0.99853E-04   -0.34371E-04  6936   0.483E-01    0.324E-02
DAV:  18    -0.131748716044E+03   -0.44550E-04   -0.10994E-04  6736   0.259E-01    0.154E-02
DAV:  19    -0.131748765219E+03   -0.49175E-04   -0.21916E-05  6768   0.857E-02    0.124E-02
DAV:  20    -0.131748805090E+03   -0.39871E-04   -0.15058E-05  6512   0.121E-01    0.454E-03
DAV:  21    -0.131748813567E+03   -0.84767E-05   -0.23695E-06  4704   0.290E-02    0.333E-03
DAV:  22    -0.131748823290E+03   -0.97228E-05   -0.87951E-07  3616   0.215E-02    0.184E-03
DAV:  23    -0.131748824832E+03   -0.15420E-05   -0.35207E-07  3104   0.127E-02    0.105E-03
DAV:  24    -0.131748826047E+03   -0.12152E-05   -0.28027E-07  2912   0.964E-03    0.561E-04
DAV:  25    -0.131748826536E+03   -0.48914E-06   -0.16053E-07  2720   0.101E-02    0.315E-04
DAV:  26    -0.131748826890E+03   -0.35390E-06   -0.89385E-08  2624   0.712E-03    0.161E-04
DAV:  27    -0.131748826848E+03    0.41458E-07   -0.66165E-08  2608   0.558E-03
   1 F= -.13174883E+03 E0= -.13174883E+03  d E =-.852743E-16  mag=    -0.0000
```

```
spin component  1
  0.9438  0.0063 -0.0049 -0.0042 -0.0095
  0.0063  0.9449  0.0038  0.0071  0.0126
 -0.0049  0.0038  0.9412 -0.0032 -0.0106
 -0.0042  0.0071 -0.0032  0.9528  0.0005
 -0.0095  0.0126 -0.0106  0.0005  0.9337
spin component  2
  0.9057  0.0394  0.0008  0.1145  0.0061
  0.0394  0.9116 -0.0031 -0.1015  0.0005
  0.0008 -0.0031  0.9358 -0.0342 -0.0192
  0.1145 -0.1015 -0.0342  0.5168 -0.0633
  0.0061  0.0005 -0.0192 -0.0633  0.9177
```

```
 total charge
# of ion       s       p       d       f       tot
    1        2.232   6.402   8.878   0.012  17.524
   14        2.233   6.374   8.921   0.009  17.536

 magnetization (x)
# of ion       s       p       d       f       tot
    1       -0.005  -0.007   0.529  -0.000   0.518
   14        0.005   0.005  -0.428   0.000  -0.418
```

The two traces add to 4.7164 + 4.1876 = 8.9040 d electrons. The table of charges is a slightly different projection, and has 8.878. A run with the density held has this input, and a self-consistent one ICHARG = 1 in place of 11:

```
ENCUT = 500
LASPH = True
LMAXMIX = 6
EDIFF = 2.8e-07
ISMEAR = 0
SIGMA = 0.03
ISPIN = 2
METAGGA = R2SCAN
LDAU = True
LDAUTYPE = 3
LDAUL = 2 -1 -1 -1 2
LDAUU = 0.2 0.0 0.0 0.0 0.0
LDAUJ = 0.2 0.0 0.0 0.0 0.0
ISTART = 1
ICHARG = 11
```

With the density held, and LDAUU = 0 and LDAUJ = 0, which should give back the ground state:

```
DAV:   5    -0.131748826839E+03   -0.18281E-08   -0.19321E-08  2040   0.306E-03
DAV:   6    -0.131748826840E+03   -0.16480E-08   -0.15249E-08  2016   0.212E-03
   1 F= -.13174883E+03 E0= -.13174883E+03  d E =-.681508E-13  mag=    -0.0000

 total charge
# of ion       s       p       d       f       tot
    1        2.232   6.402   8.878   0.012  17.524
   14        2.233   6.374   8.921   0.009  17.536

 magnetization (x)
# of ion       s       p       d       f       tot
    1       -0.005  -0.007   0.529  -0.000   0.518
   14        0.005   0.005  -0.428   0.000  -0.418
```

With the density held, and LDAUU = 0.2 and LDAUJ = 0.2:

```
DAV:   5    -0.133534205688E+03   -0.31134E-07   -0.30903E-07  2352   0.100E-02
DAV:   6    -0.133534205703E+03   -0.15465E-07   -0.15760E-07  2080   0.582E-03
   1 F= -.13353421E+03 E0= -.13353421E+03  d E =-.239371E-13  mag=    -0.0000

 total charge
# of ion       s       p       d       f       tot
    1        2.232   6.401   8.923   0.012  17.569
   14        2.232   6.373   8.911   0.009  17.526

 magnetization (x)
# of ion       s       p       d       f       tot
    1       -0.005  -0.007   0.504  -0.000   0.492
   14        0.005   0.006  -0.427   0.000  -0.416
```

With the density held, and LDAUU = -0.2 and LDAUJ = -0.2:

```
DAV:   5    -0.129972572080E+03   -0.33746E-07   -0.33757E-07  2312   0.109E-02
DAV:   6    -0.129972572097E+03   -0.17559E-07   -0.17564E-07  2080   0.605E-03
   1 F= -.12997257E+03 E0= -.12997257E+03  d E =-.204804E-12  mag=    -0.0000

 total charge
# of ion       s       p       d       f       tot
    1        2.233   6.402   8.832   0.012  17.479
   14        2.233   6.374   8.930   0.009  17.545

 magnetization (x)
# of ion       s       p       d       f       tot
    1       -0.005  -0.006   0.552  -0.000   0.541
   14        0.005   0.005  -0.429   0.000  -0.419
```

Self-consistent, with LDAUU = 0.2 and LDAUJ = 0.2:

```
DAV:  12    -0.133531105124E+03   -0.61738E-06   -0.75122E-08  2112   0.815E-03    0.214E-04
DAV:  13    -0.133531105307E+03   -0.18300E-06   -0.54580E-08  2024   0.538E-03
   1 F= -.13353111E+03 E0= -.13353111E+03  d E =-.295286E-13  mag=     0.0000

spin component  1
  0.9441  0.0062 -0.0048 -0.0041 -0.0093
  0.0062  0.9452  0.0037  0.0070  0.0123
 -0.0048  0.0037  0.9415 -0.0031 -0.0104
 -0.0041  0.0070 -0.0031  0.9527  0.0005
 -0.0093  0.0123 -0.0104  0.0005  0.9342
spin component  2
  0.9068  0.0385  0.0009  0.1121  0.0060
  0.0385  0.9128 -0.0032 -0.0991  0.0005
  0.0009 -0.0032  0.9362 -0.0337 -0.0188
  0.1121 -0.0991 -0.0337  0.5263 -0.0617
  0.0060  0.0005 -0.0188 -0.0617  0.9187
```

The traces are 4.7177 + 4.2008 = 8.9185.

Self-consistent, with LDAUU = -0.2 and LDAUJ = -0.2:

```
DAV:  12    -0.129969445302E+03    0.50506E-06   -0.63254E-08  2088   0.747E-03    0.175E-04
DAV:  13    -0.129969445167E+03    0.13504E-06   -0.43245E-08  2016   0.488E-03
   1 F= -.12996945E+03 E0= -.12996945E+03  d E =-.672477E-28  mag=     0.0000

spin component  1
  0.9435  0.0064 -0.0051 -0.0043 -0.0097
  0.0064  0.9446  0.0039  0.0072  0.0128
 -0.0051  0.0039  0.9409 -0.0032 -0.0108
 -0.0043  0.0072 -0.0032  0.9528  0.0005
 -0.0097  0.0128 -0.0108  0.0005  0.9332
spin component  2
  0.9045  0.0404  0.0007  0.1169  0.0062
  0.0404  0.9105 -0.0030 -0.1038  0.0006
  0.0007 -0.0030  0.9353 -0.0346 -0.0197
  0.1169 -0.1038 -0.0346  0.5074 -0.0648
  0.0062  0.0006 -0.0197 -0.0648  0.9167
```

The traces are 4.7150 + 4.1744 = 8.8894.

With the density held, and LDAUU = 0.1 and LDAUJ = 0.1:

```
DAV:   5    -0.132640372919E+03   -0.23165E-07   -0.23258E-07  2072   0.101E-02
DAV:   6    -0.132640372934E+03   -0.14339E-07   -0.14319E-07  2040   0.553E-03
   1 F= -.13264037E+03 E0= -.13264037E+03  d E =-.406575E-13  mag=    -0.0000

 total charge
# of ion       s       p       d       f       tot
    1        2.232   6.402   8.900   0.012  17.546
   14        2.232   6.373   8.916   0.009  17.531

 magnetization (x)
# of ion       s       p       d       f       tot
    1       -0.005  -0.007   0.517  -0.000   0.505
   14        0.005   0.006  -0.428   0.000  -0.417
```

With the density held, and LDAUU = -0.1 and LDAUJ = -0.1:

```
DAV:   5    -0.130859561471E+03   -0.23174E-07   -0.23233E-07  2056   0.101E-02
DAV:   6    -0.130859561485E+03   -0.14308E-07   -0.14327E-07  2040   0.557E-03
   1 F= -.13085956E+03 E0= -.13085956E+03  d E =-.117292E-12  mag=    -0.0000

 total charge
# of ion       s       p       d       f       tot
    1        2.233   6.402   8.855   0.012  17.502
   14        2.233   6.374   8.925   0.009  17.541

 magnetization (x)
# of ion       s       p       d       f       tot
    1       -0.005  -0.006   0.541  -0.000   0.529
   14        0.005   0.005  -0.429   0.000  -0.419
```

Self-consistent, with LDAUU = 0.1 and LDAUJ = 0.1:

```
DAV:  10    -0.132639602235E+03   -0.54321E-06   -0.14701E-07  2160   0.830E-03    0.325E-04
DAV:  11    -0.132639602472E+03   -0.23683E-06   -0.79521E-08  2040   0.678E-03
   1 F= -.13263960E+03 E0= -.13263960E+03  d E =-.128619E-12  mag=     0.0000

spin component  1
  0.9439  0.0063 -0.0049 -0.0042 -0.0094
  0.0063  0.9451  0.0037  0.0071  0.0124
 -0.0049  0.0037  0.9414 -0.0032 -0.0105
 -0.0042  0.0071 -0.0032  0.9528  0.0005
 -0.0094  0.0124 -0.0105  0.0005  0.9340
spin component  2
  0.9063  0.0390  0.0009  0.1133  0.0060
  0.0390  0.9122 -0.0031 -0.1003  0.0005
  0.0009 -0.0031  0.9360 -0.0340 -0.0190
  0.1133 -0.1003 -0.0340  0.5215 -0.0625
  0.0060  0.0005 -0.0190 -0.0625  0.9182
```

The traces are 4.7172 + 4.1942 = 8.9114.

Self-consistent, with LDAUU = -0.1 and LDAUJ = -0.1:

```
DAV:  12    -0.130858774594E+03    0.45609E-06   -0.54037E-08  2016   0.538E-03    0.149E-04
DAV:  13    -0.130858774413E+03    0.18065E-06   -0.35358E-08  2016   0.456E-03
   1 F= -.13085877E+03 E0= -.13085877E+03  d E =-.849424E-30  mag=     0.0000

spin component  1
  0.9437  0.0064 -0.0050 -0.0043 -0.0096
  0.0064  0.9448  0.0038  0.0072  0.0127
 -0.0050  0.0038  0.9411 -0.0032 -0.0107
 -0.0043  0.0072 -0.0032  0.9528  0.0005
 -0.0096  0.0127 -0.0107  0.0005  0.9335
spin component  2
  0.9051  0.0399  0.0007  0.1157  0.0061
  0.0399  0.9111 -0.0031 -0.1026  0.0005
  0.0007 -0.0031  0.9355 -0.0344 -0.0194
  0.1157 -0.1026 -0.0344  0.5121 -0.0641
  0.0061  0.0005 -0.0194 -0.0641  0.9172
```

The traces are 4.7159 + 4.1810 = 8.8969.

With the density held, and LDAUU = 0.2 and LDAUJ = -0.2:

```
DAV:   5    -0.131859101940E+03   -0.31439E-07   -0.31285E-07  2320   0.103E-02
DAV:   6    -0.131859101956E+03   -0.15974E-07   -0.16194E-07  2096   0.590E-03
   1 F= -.13185910E+03 E0= -.13185910E+03  d E =-.495341E-12  mag=    -0.0000

 total charge
# of ion       s       p       d       f       tot
    1        2.233   6.402   8.853   0.012  17.500
   14        2.233   6.374   8.922   0.009  17.537

 magnetization (x)
# of ion       s       p       d       f       tot
    1       -0.005  -0.007   0.574  -0.000   0.561
   14        0.005   0.005  -0.437   0.000  -0.427
```

With the density held, and LDAUU = -0.2 and LDAUJ = 0.2:

```
DAV:   5    -0.131647675827E+03   -0.33444E-07   -0.33375E-07  2344   0.106E-02
DAV:   6    -0.131647675844E+03   -0.17051E-07   -0.17130E-07  2064   0.596E-03
   1 F= -.13164768E+03 E0= -.13164768E+03  d E =-.930251E-14  mag=    -0.0000

 total charge
# of ion       s       p       d       f       tot
    1        2.232   6.402   8.902   0.012  17.548
   14        2.232   6.373   8.919   0.009  17.534

 magnetization (x)
# of ion       s       p       d       f       tot
    1       -0.004  -0.006   0.483  -0.000   0.472
   14        0.005   0.006  -0.419   0.000  -0.408
```

Self-consistent, with LDAUU = 0.2 and LDAUJ = -0.2:

```
DAV:  13    -0.131859452989E+03    0.47673E-06   -0.76362E-08  2048   0.836E-03    0.159E-04
DAV:  14    -0.131859453046E+03   -0.56976E-07   -0.69935E-08  2016   0.551E-03
   1 F= -.13185945E+03 E0= -.13185945E+03  d E =-.463883E-30  mag=     0.0000

spin component  1
  0.9467  0.0054 -0.0047 -0.0056 -0.0086
  0.0054  0.9476  0.0033  0.0077  0.0115
 -0.0047  0.0033  0.9440 -0.0022 -0.0097
 -0.0056  0.0077 -0.0022  0.9605  0.0011
 -0.0086  0.0115 -0.0097  0.0011  0.9372
spin component  2
  0.9029  0.0415  0.0005  0.1200  0.0062
  0.0415  0.9089 -0.0030 -0.1066  0.0007
  0.0005 -0.0030  0.9346 -0.0354 -0.0203
  0.1200 -0.1066 -0.0354  0.4948 -0.0667
  0.0062  0.0007 -0.0203 -0.0667  0.9152
```

The traces are 4.7360 + 4.1564 = 8.8924.

Self-consistent, with LDAUU = -0.2 and LDAUJ = 0.2:

```
DAV:  12    -0.131649508361E+03   -0.10995E-05   -0.11782E-07  2200   0.936E-03    0.372E-04
DAV:  13    -0.131649508444E+03   -0.83819E-07   -0.68543E-08  2072   0.721E-03
   1 F= -.13164951E+03 E0= -.13164951E+03  d E =-.181540E-31  mag=     0.0000

spin component  1
  0.9403  0.0076 -0.0051 -0.0019 -0.0105
  0.0076  0.9419  0.0042  0.0060  0.0138
 -0.0051  0.0042  0.9381 -0.0046 -0.0117
 -0.0019  0.0060 -0.0046  0.9413 -0.0004
 -0.0105  0.0138 -0.0117 -0.0004  0.9298
spin component  2
  0.9088  0.0370  0.0010  0.1077  0.0057
  0.0370  0.9147 -0.0032 -0.0951  0.0005
  0.0010 -0.0032  0.9369 -0.0327 -0.0181
  0.1077 -0.0951 -0.0327  0.5440 -0.0590
  0.0057  0.0005 -0.0181 -0.0590  0.9203
```

The traces are 4.6914 + 4.2247 = 8.9161.

For shifts of ±0.2 eV, χ₀ = (8.923 − 8.832) / 0.4 = 0.22750 and χ = (8.9185 − 8.8894) / 0.4 = 0.07275 electrons per eV. So U = 1/χ − 1/χ₀ = 13.75 − 4.40 = 9.35 eV, which the rounding of the printed numbers leaves uncertain by 0.06.

The energy falls by Nα + χα²/2, so the last cycles' energies give the same quantities by another road: χ₀ = (2 × (-131.7488268) − (-133.5342057) − (-129.9725721)) / 0.2² = 0.22810, and χ = (2 × (-131.7488268) − (-133.5311053) − (-129.9694452)) / 0.2² = 0.07242. From these U = 9.42 eV.

For shifts of ±0.1 eV, χ₀ = (8.900 − 8.855) / 0.2 = 0.22500 and χ = (8.9114 − 8.8969) / 0.2 = 0.07250 electrons per eV. So U = 1/χ − 1/χ₀ = 13.79 − 4.44 = 9.35 eV, which the rounding of the printed numbers leaves uncertain by 0.13.

The energy falls by Nα + χα²/2, so the last cycles' energies give the same quantities by another road: χ₀ = (2 × (-131.7488268) − (-132.6403729) − (-130.8595615)) / 0.1² = 0.22807, and χ = (2 × (-131.7488268) − (-132.6396025) − (-130.8587744)) / 0.1² = 0.07232. From these U = 9.44 eV.

For Hund's J the two spins are counted apart. With the density held they are half the sum and half the difference of the charge and the moment.

| Run | Lowering of ↑ (eV) | Of ↓ (eV) | ↑ electrons | ↓ electrons |
| --- | --- | --- | --- | --- |
| bare | 0.2 | 0.2 | 4.7135 | 4.2095 |
| bare | -0.2 | -0.2 | 4.6920 | 4.1400 |
| bare | 0.2 | -0.2 | 4.7135 | 4.1395 |
| bare | -0.2 | 0.2 | 4.6925 | 4.2095 |
| screened | 0.2 | 0.2 | 4.7177 | 4.2008 |
| screened | -0.2 | -0.2 | 4.7150 | 4.1744 |
| screened | 0.2 | -0.2 | 4.7360 | 4.1564 |
| screened | -0.2 | 0.2 | 4.6914 | 4.2247 |

Half the sum of the two kinds of shift's slopes is the answer to ↑ alone, and half their difference that to ↓ alone. With a row for each spin that answers and a column for each that is shifted, χ₀ = [[0.0531, 0.0006], [-0.0006, 0.1744]] and χ = [[0.0591, -0.0524], [-0.0524, 0.1184]]. Then f = χ⁻¹ − χ₀⁻¹ = [[8.99, 12.37], [12.24, 8.16]] eV, and J = (f↑↓ + f↓↑ − f↑↑ − f↓↓) / 4 = 1.87 eV. With no numerical error f↑↓ and f↓↑ would be equal. That formula weighs the two spins equally. Under opposite shifts they really change by a = 0.1115 and b = -0.1708 per eV, and with those weights J = −((f↑↑ − f↓↑)a + (f↑↓ − f↓↓)b) / (2(a − b)) = 1.92 eV. The latter is the one quoted, and moving the printed numbers at random by their rounding moves it by 0.041 eV.

#### Cu (atom 10), in a cell of 56 atoms

The cell is the primitive one repeated 2×2×1, which puts the shifted atom's nearest image 7.28 Å away, and the k-mesh is 2×2×3. The shifted atom is made a species of its own, so these outputs number the ions anew, with it as ion 1. Of the other Cu, ion 50 lies 3.37 Å from it, ion 51 lies 6.37 Å from it, ion 52 lies 5.25 Å from it, ion 53 lies 5.33 Å from it, ion 54 lies 3.19 Å from it, ion 55 lies 7.67 Å from it, ion 56 lies 6.04 Å from it.

The main lines of the ground state's input and its cycles, both from its last start if it needed several, the shell's occupation matrix for each spin, and the charges and moments:

```
ENCUT = 500
LASPH = True
LMAXMIX = 6
EDIFF = 1.12e-06
ISMEAR = 0
SIGMA = 0.03
ISPIN = 2
METAGGA = R2SCAN
LDAU = True
LDAUTYPE = 3
LDAUL = 2 -1 -1 -1 2
LDAUU = 0 0 0 0 0
LDAUJ = 0 0 0 0 0
ISTART = 0
ICHARG = 2
```

```
       N       E                     dE             d eps       ncg     rms          rms(c)
DAV:   1     0.100911597461E+05    0.10091E+05   -0.19186E+05  9408   0.204E+03
DAV:   2     0.166047576240E+04   -0.84307E+04   -0.80484E+04 10224   0.907E+02
DAV:   3    -0.274638574134E+03   -0.19351E+04   -0.18026E+04 14968   0.603E+02
DAV:   4    -0.647816304393E+03   -0.37318E+03   -0.34622E+03 15880   0.387E+02
DAV:   5    -0.700982360499E+03   -0.53166E+02   -0.51090E+02 16264   0.157E+02
DAV:   6    -0.707364876648E+03   -0.63825E+01   -0.61753E+01 16240   0.305E+01    0.504E+01
DAV:   7    -0.539675521147E+03    0.16769E+03   -0.15653E+02 15160   0.146E+02    0.292E+01
DAV:   8    -0.528305416089E+03    0.11370E+02   -0.56369E+01 15416   0.685E+01    0.170E+01
DAV:   9    -0.526279724971E+03    0.20257E+01   -0.23342E+01 16160   0.565E+01    0.123E+01
DAV:  10    -0.526560840805E+03   -0.28112E+00   -0.65816E+00 15928   0.331E+01    0.978E+00
DAV:  11    -0.527040965871E+03   -0.48013E+00   -0.25471E+00 16192   0.180E+01    0.411E+00
DAV:  12    -0.526988744828E+03    0.52221E-01   -0.97752E-01 15760   0.173E+01    0.125E+00
DAV:  13    -0.527028692600E+03   -0.39948E-01   -0.32138E-01 15176   0.787E+00    0.103E+00
DAV:  14    -0.527032355288E+03   -0.36627E-02   -0.63687E-02 14584   0.439E+00    0.519E-01
DAV:  15    -0.527031885449E+03    0.46984E-03   -0.15128E-02 15848   0.186E+00    0.266E-01
DAV:  16    -0.527033209492E+03   -0.13240E-02   -0.83355E-03 15136   0.116E+00    0.148E-01
DAV:  17    -0.527033635133E+03   -0.42564E-03   -0.22384E-03 12816   0.603E-01    0.951E-02
DAV:  18    -0.527033785047E+03   -0.14991E-03   -0.65236E-04 15224   0.292E-01    0.828E-02
DAV:  19    -0.527033911345E+03   -0.12630E-03   -0.42062E-04 16144   0.321E-01    0.373E-02
DAV:  20    -0.527033976064E+03   -0.64718E-04   -0.10359E-04 15320   0.161E-01    0.209E-02
DAV:  21    -0.527034097381E+03   -0.12132E-03   -0.53055E-05 15232   0.460E-02    0.157E-02
DAV:  22    -0.527034136914E+03   -0.39533E-04   -0.16431E-05 10968   0.719E-02    0.586E-03
DAV:  23    -0.527034155242E+03   -0.18328E-04   -0.26818E-06  6856   0.281E-02    0.372E-03
DAV:  24    -0.527034171798E+03   -0.16556E-04   -0.51197E-06  8328   0.178E-02    0.243E-03
DAV:  25    -0.527034176941E+03   -0.51426E-05   -0.13884E-06  6664   0.154E-02    0.132E-03
DAV:  26    -0.527034176439E+03    0.50147E-06   -0.89677E-07  6376   0.116E-02
   1 F= -.52703418E+03 E0= -.52703418E+03  d E =-.766155E-43  mag=     0.0000
```

```
spin component  1
  0.9438  0.0063 -0.0049 -0.0041 -0.0094
  0.0063  0.9449  0.0038  0.0070  0.0126
 -0.0049  0.0038  0.9412 -0.0032 -0.0106
 -0.0041  0.0070 -0.0032  0.9525  0.0005
 -0.0094  0.0126 -0.0106  0.0005  0.9336
spin component  2
  0.9059  0.0392  0.0008  0.1142  0.0060
  0.0392  0.9118 -0.0030 -0.1011  0.0006
  0.0008 -0.0030  0.9357 -0.0341 -0.0192
  0.1142 -0.1011 -0.0341  0.5172 -0.0632
  0.0060  0.0006 -0.0192 -0.0632  0.9176
```

```
 total charge
# of ion       s       p       d       f       tot
    1        2.232   6.402   8.878   0.012  17.524
   50        2.232   6.374   8.921   0.009  17.536
   51        2.232   6.402   8.878   0.012  17.524
   52        2.232   6.374   8.921   0.009  17.536
   53        2.232   6.402   8.878   0.012  17.524
   54        2.232   6.374   8.921   0.009  17.536
   55        2.232   6.402   8.878   0.012  17.524
   56        2.232   6.374   8.921   0.009  17.536

 magnetization (x)
# of ion       s       p       d       f       tot
    1       -0.005  -0.006   0.528  -0.000   0.517
   50        0.005   0.005  -0.428   0.000  -0.418
   51       -0.005  -0.006   0.528  -0.000   0.517
   52        0.005   0.005  -0.428   0.000  -0.418
   53       -0.005  -0.006   0.528  -0.000   0.517
   54        0.005   0.005  -0.428   0.000  -0.418
   55       -0.005  -0.006   0.528  -0.000   0.517
   56        0.005   0.005  -0.428   0.000  -0.418
```

The two traces add to 4.7160 + 4.1882 = 8.9042 d electrons. The table of charges is a slightly different projection, and has 8.878. A run with the density held has this input, and a self-consistent one ICHARG = 1 in place of 11:

```
ENCUT = 500
LASPH = True
LMAXMIX = 6
EDIFF = 1.12e-06
ISMEAR = 0
SIGMA = 0.03
ISPIN = 2
METAGGA = R2SCAN
LDAU = True
LDAUTYPE = 3
LDAUL = 2 -1 -1 -1 2
LDAUU = 0.2 0.0 0.0 0.0 0.0
LDAUJ = 0.2 0.0 0.0 0.0 0.0
ISTART = 1
ICHARG = 11
```

With the density held, and LDAUU = 0 and LDAUJ = 0, which should give back the ground state:

```
DAV:   5    -0.527034179616E+03   -0.12660E-06   -0.12692E-06  5376   0.132E-02
DAV:   6    -0.527034179710E+03   -0.94369E-07   -0.94330E-07  5376   0.798E-03
   1 F= -.52703418E+03 E0= -.52703418E+03  d E =-.842239E-36  mag=     0.0000

 total charge
# of ion       s       p       d       f       tot
    1        2.232   6.402   8.878   0.012  17.524
   50        2.232   6.374   8.921   0.009  17.536
   51        2.232   6.402   8.878   0.012  17.524
   52        2.232   6.374   8.921   0.009  17.536
   53        2.232   6.402   8.878   0.012  17.524
   54        2.232   6.374   8.921   0.009  17.536
   55        2.232   6.402   8.878   0.012  17.524
   56        2.232   6.374   8.921   0.009  17.536

 magnetization (x)
# of ion       s       p       d       f       tot
    1       -0.005  -0.006   0.528  -0.000   0.517
   50        0.005   0.005  -0.428   0.000  -0.418
   51       -0.005  -0.006   0.528  -0.000   0.517
   52        0.005   0.005  -0.428   0.000  -0.418
   53       -0.005  -0.006   0.528  -0.000   0.517
   54        0.005   0.005  -0.428   0.000  -0.418
   55       -0.005  -0.006   0.528  -0.000   0.517
   56        0.005   0.005  -0.428   0.000  -0.418
```

With the density held, and LDAUU = 0.2 and LDAUJ = 0.2:

```
DAV:   5    -0.528819811921E+03   -0.25793E-06   -0.25797E-06  5376   0.169E-02
DAV:   6    -0.528819812097E+03   -0.17611E-06   -0.17569E-06  5376   0.112E-02
   1 F= -.52881981E+03 E0= -.52881981E+03  d E =-.652803E-36  mag=     0.0000

 total charge
# of ion       s       p       d       f       tot
    1        2.232   6.402   8.926   0.012  17.571
   50        2.232   6.373   8.913   0.009  17.528
   51        2.232   6.402   8.878   0.012  17.524
   52        2.232   6.374   8.920   0.009  17.536
   53        2.232   6.402   8.876   0.012  17.523
   54        2.232   6.373   8.919   0.009  17.534
   55        2.232   6.402   8.878   0.012  17.524
   56        2.232   6.374   8.920   0.009  17.536

 magnetization (x)
# of ion       s       p       d       f       tot
    1       -0.005  -0.007   0.501  -0.000   0.489
   50        0.005   0.006  -0.426   0.000  -0.416
   51       -0.005  -0.006   0.528  -0.000   0.517
   52        0.005   0.005  -0.428   0.000  -0.418
   53       -0.005  -0.006   0.529  -0.000   0.518
   54        0.005   0.006  -0.428   0.000  -0.417
   55       -0.005  -0.006   0.528  -0.000   0.517
   56        0.005   0.005  -0.428   0.000  -0.418
```

With the density held, and LDAUU = -0.2 and LDAUJ = -0.2:

```
DAV:   5    -0.525258094180E+03   -0.25314E-06   -0.25309E-06  5376   0.173E-02
DAV:   6    -0.525258094353E+03   -0.17287E-06   -0.17306E-06  5376   0.105E-02
   1 F= -.52525809E+03 E0= -.52525809E+03  d E =-.181072E-35  mag=     0.0000

 total charge
# of ion       s       p       d       f       tot
    1        2.233   6.402   8.830   0.012  17.478
   50        2.233   6.374   8.928   0.009  17.543
   51        2.232   6.402   8.878   0.012  17.524
   52        2.232   6.374   8.921   0.009  17.536
   53        2.233   6.402   8.879   0.012  17.526
   54        2.233   6.374   8.922   0.009  17.538
   55        2.232   6.402   8.878   0.012  17.524
   56        2.232   6.374   8.921   0.009  17.536

 magnetization (x)
# of ion       s       p       d       f       tot
    1       -0.005  -0.006   0.553  -0.000   0.541
   50        0.005   0.005  -0.429   0.000  -0.418
   51       -0.005  -0.006   0.528  -0.000   0.517
   52        0.005   0.005  -0.428   0.000  -0.418
   53       -0.005  -0.006   0.527  -0.000   0.515
   54        0.005   0.005  -0.428   0.000  -0.418
   55       -0.005  -0.006   0.528  -0.000   0.517
   56        0.005   0.005  -0.428   0.000  -0.418
```

Self-consistent, with LDAUU = 0.2 and LDAUJ = 0.2:

```
DAV:  11    -0.528816483060E+03   -0.12608E-05   -0.56280E-07  5376   0.876E-03    0.617E-04
DAV:  12    -0.528816483927E+03   -0.86709E-06   -0.42256E-07  5376   0.823E-03
   1 F= -.52881648E+03 E0= -.52881648E+03  d E =-.165497E-33  mag=     0.0000

spin component  1
  0.9440  0.0062 -0.0048 -0.0040 -0.0093
  0.0062  0.9452  0.0037  0.0069  0.0123
 -0.0048  0.0037  0.9414 -0.0032 -0.0104
 -0.0040  0.0069 -0.0032  0.9524  0.0005
 -0.0093  0.0123 -0.0104  0.0005  0.9341
spin component  2
  0.9071  0.0383  0.0009  0.1116  0.0059
  0.0383  0.9130 -0.0031 -0.0987  0.0006
  0.0009 -0.0031  0.9361 -0.0336 -0.0188
  0.1116 -0.0987 -0.0336  0.5268 -0.0617
  0.0059  0.0006 -0.0188 -0.0617  0.9186
```

The traces are 4.7171 + 4.2016 = 8.9187.

Self-consistent, with LDAUU = -0.2 and LDAUJ = -0.2:

```
DAV:  10    -0.525254784417E+03    0.28777E-05   -0.78961E-07  5376   0.119E-02    0.830E-04
DAV:  11    -0.525254783558E+03    0.85855E-06   -0.48379E-07  5376   0.885E-03
   1 F= -.52525478E+03 E0= -.52525478E+03  d E =-.355194E-30  mag=     0.0000

spin component  1
  0.9435  0.0064 -0.0050 -0.0043 -0.0096
  0.0064  0.9446  0.0039  0.0072  0.0128
 -0.0050  0.0039  0.9409 -0.0032 -0.0108
 -0.0043  0.0072 -0.0032  0.9526  0.0005
 -0.0096  0.0128 -0.0108  0.0005  0.9332
spin component  2
  0.9046  0.0402  0.0007  0.1167  0.0061
  0.0402  0.9106 -0.0030 -0.1035  0.0006
  0.0007 -0.0030  0.9353 -0.0346 -0.0196
  0.1167 -0.1035 -0.0346  0.5078 -0.0648
  0.0061  0.0006 -0.0196 -0.0648  0.9165
```

The traces are 4.7148 + 4.1748 = 8.8896.

With the density held, and LDAUU = 0.2 and LDAUJ = -0.2:

```
DAV:   5    -0.527144437057E+03   -0.26338E-06   -0.26316E-06  5376   0.172E-02
DAV:   6    -0.527144437236E+03   -0.17895E-06   -0.17914E-06  5376   0.111E-02
   1 F= -.52714444E+03 E0= -.52714444E+03  d E =-.181072E-35  mag=     0.0000

 total charge
# of ion       s       p       d       f       tot
    1        2.233   6.402   8.852   0.012  17.498
   50        2.233   6.374   8.922   0.009  17.537
   51        2.232   6.402   8.878   0.012  17.524
   52        2.232   6.374   8.921   0.009  17.536
   53        2.232   6.402   8.879   0.012  17.525
   54        2.233   6.374   8.921   0.009  17.536
   55        2.232   6.402   8.878   0.012  17.524
   56        2.232   6.374   8.921   0.009  17.536

 magnetization (x)
# of ion       s       p       d       f       tot
    1       -0.005  -0.006   0.574  -0.000   0.562
   50        0.005   0.005  -0.435   0.000  -0.425
   51       -0.005  -0.006   0.528  -0.000   0.517
   52        0.005   0.005  -0.428   0.000  -0.418
   53       -0.005  -0.006   0.527  -0.000   0.515
   54        0.005   0.005  -0.430   0.000  -0.419
   55       -0.005  -0.006   0.528  -0.000   0.517
   56        0.005   0.005  -0.428   0.000  -0.418
```

With the density held, and LDAUU = -0.2 and LDAUJ = 0.2:

```
DAV:   5    -0.526933469043E+03   -0.24777E-06   -0.24790E-06  5376   0.169E-02
DAV:   6    -0.526933469213E+03   -0.16993E-06   -0.16961E-06  5376   0.106E-02
   1 F= -.52693347E+03 E0= -.52693347E+03  d E =-.652803E-36  mag=     0.0000

 total charge
# of ion       s       p       d       f       tot
    1        2.232   6.402   8.904   0.012  17.551
   50        2.232   6.373   8.919   0.009  17.534
   51        2.232   6.402   8.878   0.012  17.524
   52        2.232   6.374   8.921   0.009  17.536
   53        2.232   6.402   8.877   0.012  17.523
   54        2.232   6.374   8.921   0.009  17.536
   55        2.232   6.402   8.878   0.012  17.524
   56        2.232   6.374   8.920   0.009  17.536

 magnetization (x)
# of ion       s       p       d       f       tot
    1       -0.004  -0.006   0.479  -0.000   0.468
   50        0.005   0.006  -0.420   0.000  -0.409
   51       -0.005  -0.006   0.528  -0.000   0.517
   52        0.005   0.005  -0.428   0.000  -0.418
   53       -0.005  -0.006   0.530  -0.000   0.518
   54        0.005   0.006  -0.426   0.000  -0.416
   55       -0.005  -0.006   0.528  -0.000   0.517
   56        0.005   0.005  -0.428   0.000  -0.417
```

Self-consistent, with LDAUU = 0.2 and LDAUJ = -0.2:

```
DAV:  11    -0.527144708816E+03    0.14186E-05   -0.49919E-07  5376   0.987E-03    0.713E-04
DAV:  12    -0.527144707882E+03    0.93457E-06   -0.42522E-07  5376   0.887E-03
   1 F= -.52714471E+03 E0= -.52714471E+03  d E =-.136921E-30  mag=     0.0000

spin component  1
  0.9467  0.0054 -0.0047 -0.0055 -0.0086
  0.0054  0.9476  0.0033  0.0076  0.0115
 -0.0047  0.0033  0.9439 -0.0022 -0.0097
 -0.0055  0.0076 -0.0022  0.9605  0.0011
 -0.0086  0.0115 -0.0097  0.0011  0.9371
spin component  2
  0.9029  0.0414  0.0005  0.1199  0.0062
  0.0414  0.9089 -0.0029 -0.1065  0.0007
  0.0005 -0.0029  0.9346 -0.0353 -0.0203
  0.1199 -0.1065 -0.0353  0.4948 -0.0668
  0.0062  0.0007 -0.0203 -0.0668  0.9151
```

The traces are 4.7358 + 4.1563 = 8.8921.

Self-consistent, with LDAUU = -0.2 and LDAUJ = 0.2:

```
DAV:  12    -0.526935275929E+03   -0.25419E-05   -0.53077E-07  5408   0.828E-03    0.676E-04
DAV:  13    -0.526935275973E+03   -0.43954E-07   -0.32516E-07  5376   0.706E-03
   1 F= -.52693528E+03 E0= -.52693528E+03  d E =-.504210E-32  mag=     0.0000

spin component  1
  0.9401  0.0077 -0.0051 -0.0016 -0.0104
  0.0077  0.9418  0.0042  0.0058  0.0138
 -0.0051  0.0042  0.9380 -0.0047 -0.0117
 -0.0016  0.0058 -0.0047  0.9404 -0.0005
 -0.0104  0.0138 -0.0117 -0.0005  0.9297
spin component  2
  0.9092  0.0366  0.0009  0.1069  0.0056
  0.0366  0.9150 -0.0031 -0.0943  0.0007
  0.0009 -0.0031  0.9368 -0.0326 -0.0181
  0.1069 -0.0943 -0.0326  0.5452 -0.0589
  0.0056  0.0007 -0.0181 -0.0589  0.9202
```

The traces are 4.6900 + 4.2264 = 8.9164.

For shifts of ±0.2 eV, χ₀ = (8.926 − 8.830) / 0.4 = 0.24000 and χ = (8.9187 − 8.8896) / 0.4 = 0.07275 electrons per eV. So U = 1/χ − 1/χ₀ = 13.75 − 4.17 = 9.58 eV, which the rounding of the printed numbers leaves uncertain by 0.06.

The energy falls by Nα + χα²/2, so the last cycles' energies give the same quantities by another road: χ₀ = (2 × (-527.0341797) − (-528.8198121) − (-525.2580944)) / 0.2² = 0.23868, and χ = (2 × (-527.0341764) − (-528.8164839) − (-525.2547836)) / 0.2² = 0.07287. From these U = 9.53 eV.

For Hund's J the two spins are counted apart. With the density held they are half the sum and half the difference of the charge and the moment.

| Run | Lowering of ↑ (eV) | Of ↓ (eV) | ↑ electrons | ↓ electrons |
| --- | --- | --- | --- | --- |
| bare | 0.2 | 0.2 | 4.7135 | 4.2125 |
| bare | -0.2 | -0.2 | 4.6915 | 4.1385 |
| bare | 0.2 | -0.2 | 4.7130 | 4.1390 |
| bare | -0.2 | 0.2 | 4.6915 | 4.2125 |
| screened | 0.2 | 0.2 | 4.7171 | 4.2016 |
| screened | -0.2 | -0.2 | 4.7148 | 4.1748 |
| screened | 0.2 | -0.2 | 4.7358 | 4.1563 |
| screened | -0.2 | 0.2 | 4.6900 | 4.2264 |

Half the sum of the two kinds of shift's slopes is the answer to ↑ alone, and half their difference that to ↓ alone. With a row for each spin that answers and a column for each that is shifted, χ₀ = [[0.0544, 0.0006], [0.0006, 0.1844]] and χ = [[0.0601, -0.0544], [-0.0541, 0.1211]]. Then f = χ⁻¹ − χ₀⁻¹ = [[9.52, 12.59], [12.53, 8.43]] eV, and J = (f↑↓ + f↓↑ − f↑↑ − f↓↓) / 4 = 1.79 eV. With no numerical error f↑↓ and f↓↑ would be equal. That formula weighs the two spins equally. Under opposite shifts they really change by a = 0.1145 and b = -0.1753 per eV, and with those weights J = −((f↑↑ − f↓↑)a + (f↑↓ − f↓↓)b) / (2(a − b)) = 1.85 eV. The latter is the one quoted, and moving the printed numbers at random by their rounding moves it by 0.040 eV.

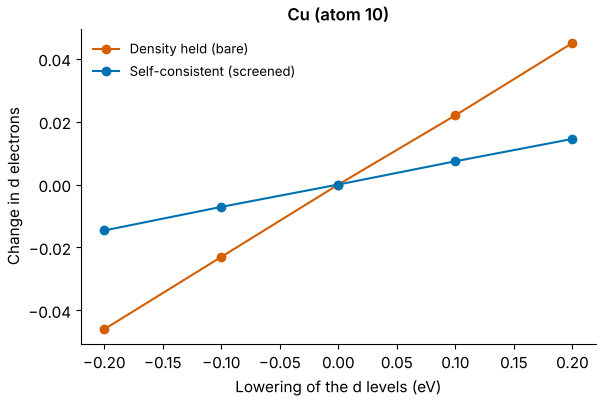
The electrons that one atom's shell gains as its levels are lowered, in the cell of 14 atoms. U is the inverse slope of the screened line less that of the bare one.

#### Results of the linear response

Cu (atom 10) has U = 9.58 eV in the cell of 56 atoms, from the counts. Its errors are 0.06 eV from the printed digits, 0.04 eV from the difference between counts and energies, 0.02 eV from halving the shift (by the energies), 0.23 eV from the change from the smaller cell, or 0.24 eV in quadrature. Its J is 1.85 ± 0.10 eV, with 0.04 from the printed digits, 0.06 from the weighting of the spins, 0.06 from the cell.

### The U that is adopted

All of this crystal's polymorphs share one U for each element, so that their results can be compared. It was fixed on polymorph S817, and is rounded to 0.1 eV. Cu takes the U that matches HSE06's moment, since a d shell's sharing of electrons with its neighbours sets bond lengths and magnetic couplings.

| Element | U (eV) | Fixed by |
| --- | --- | --- |
| Cu | 4.1 | HSE06's moment |

### Wall times of this state's scan and responses

```
VASP, r²SCAN+U at U = 4 eV, begun from free atoms: 14 atoms, 3×2×2 k-mesh, 105 s with any restarts, on 16 CPU cores (AMD EPYC)
VASP, r²SCAN+U at U = 2 eV, begun from another U's orbitals: 14 atoms, 3×2×2 k-mesh, 44 s with any restarts, on 16 CPU cores (AMD EPYC)
VASP, r²SCAN+U at U = 0 eV, begun from another U's orbitals: 14 atoms, 3×2×2 k-mesh, 42 s with any restarts, on 16 CPU cores (AMD EPYC)
VASP, r²SCAN+U at U = 6 eV, begun from another U's orbitals: 14 atoms, 3×2×2 k-mesh, 57 s with any restarts, on 16 CPU cores (AMD EPYC)
VASP, r²SCAN+U at U = 8 eV, begun from another U's orbitals: 14 atoms, 3×2×2 k-mesh, 59 s with any restarts, on 16 CPU cores (AMD EPYC)
VASP, r²SCAN+U at U = 10 eV, begun from another U's orbitals: 14 atoms, 3×2×2 k-mesh, 64 s with any restarts, on 16 CPU cores (AMD EPYC)
VASP, HSE06, begun from r²SCAN+U's orbitals: 14 atoms, 3×2×2 k-mesh, 1018 s with any restarts, on 16 CPU cores (AMD EPYC)
VASP, r²SCAN's ground state, from free atoms: 14 atoms, 3×3×3 k-mesh, 158 s with any restarts, on 16 CPU cores (AMD EPYC)
VASP, r²SCAN, with the density held, after a shift of 0 eV on atom 10: 14 atoms, 3×3×3 k-mesh, 24 s with any restarts, on 16 CPU cores (AMD EPYC)
VASP, r²SCAN, with the density held, after a shift of 0.2 eV on atom 10: 14 atoms, 3×3×3 k-mesh, 30 s with any restarts, on 16 CPU cores (AMD EPYC)
VASP, r²SCAN, with the density held, after a shift of -0.2 eV on atom 10: 14 atoms, 3×3×3 k-mesh, 30 s with any restarts, on 16 CPU cores (AMD EPYC)
VASP, r²SCAN, self-consistent, after a shift of 0.2 eV on atom 10: 14 atoms, 3×3×3 k-mesh, 74 s with any restarts, on 16 CPU cores (AMD EPYC)
VASP, r²SCAN, self-consistent, after a shift of -0.2 eV on atom 10: 14 atoms, 3×3×3 k-mesh, 76 s with any restarts, on 16 CPU cores (AMD EPYC)
VASP, r²SCAN, with the density held, after a shift of 0.1 eV on atom 10: 14 atoms, 3×3×3 k-mesh, 26 s with any restarts, on 16 CPU cores (AMD EPYC)
VASP, r²SCAN, with the density held, after a shift of -0.1 eV on atom 10: 14 atoms, 3×3×3 k-mesh, 29 s with any restarts, on 16 CPU cores (AMD EPYC)
VASP, r²SCAN, self-consistent, after a shift of 0.1 eV on atom 10: 14 atoms, 3×3×3 k-mesh, 63 s with any restarts, on 16 CPU cores (AMD EPYC)
VASP, r²SCAN, self-consistent, after a shift of -0.1 eV on atom 10: 14 atoms, 3×3×3 k-mesh, 76 s with any restarts, on 16 CPU cores (AMD EPYC)
VASP, r²SCAN, with the density held, after opposite shifts of 0.2 eV on atom 10: 14 atoms, 3×3×3 k-mesh, 27 s with any restarts, on 16 CPU cores (AMD EPYC)
VASP, r²SCAN, with the density held, after opposite shifts of -0.2 eV on atom 10: 14 atoms, 3×3×3 k-mesh, 31 s with any restarts, on 16 CPU cores (AMD EPYC)
VASP, r²SCAN, self-consistent, after opposite shifts of 0.2 eV on atom 10: 14 atoms, 3×3×3 k-mesh, 86 s with any restarts, on 16 CPU cores (AMD EPYC)
VASP, r²SCAN, self-consistent, after opposite shifts of -0.2 eV on atom 10: 14 atoms, 3×3×3 k-mesh, 76 s with any restarts, on 16 CPU cores (AMD EPYC)
VASP, r²SCAN's ground state, from free atoms: 56 atoms, 2×2×3 k-mesh, 2095 s with any restarts, on 16 CPU cores (AMD EPYC)
VASP, r²SCAN, with the density held, after a shift of 0 eV on atom 10: 56 atoms, 2×2×3 k-mesh, 276 s with any restarts, on 16 CPU cores (AMD EPYC)
VASP, r²SCAN, with the density held, after a shift of 0.2 eV on atom 10: 56 atoms, 2×2×3 k-mesh, 335 s with any restarts, on 16 CPU cores (AMD EPYC)
VASP, r²SCAN, with the density held, after a shift of -0.2 eV on atom 10: 56 atoms, 2×2×3 k-mesh, 340 s with any restarts, on 16 CPU cores (AMD EPYC)
VASP, r²SCAN, self-consistent, after a shift of 0.2 eV on atom 10: 56 atoms, 2×2×3 k-mesh, 730 s with any restarts, on 16 CPU cores (AMD EPYC)
VASP, r²SCAN, self-consistent, after a shift of -0.2 eV on atom 10: 56 atoms, 2×2×3 k-mesh, 683 s with any restarts, on 16 CPU cores (AMD EPYC)
VASP, r²SCAN, with the density held, after opposite shifts of 0.2 eV on atom 10: 56 atoms, 2×2×3 k-mesh, 335 s with any restarts, on 16 CPU cores (AMD EPYC)
VASP, r²SCAN, with the density held, after opposite shifts of -0.2 eV on atom 10: 56 atoms, 2×2×3 k-mesh, 363 s with any restarts, on 16 CPU cores (AMD EPYC)
VASP, r²SCAN, self-consistent, after opposite shifts of 0.2 eV on atom 10: 56 atoms, 2×2×3 k-mesh, 723 s with any restarts, on 16 CPU cores (AMD EPYC)
VASP, r²SCAN, self-consistent, after opposite shifts of -0.2 eV on atom 10: 56 atoms, 2×2×3 k-mesh, 836 s with any restarts, on 16 CPU cores (AMD EPYC)
```

### Limits

The open shells' moments start with some opposed to the others. That need not be the lowest spin order, so gaps in another order or on another k-mesh will differ. There is no spin–orbit coupling, and the atoms are held where r²SCAN+rVV10 put them. The runs leave out rVV10. A U belongs to the projectors on which it acts, here those of VASP's Cu_sv_GW, and doesn't carry over to another code or another PAW file. The structure was relaxed with Cu_GW. Only the atoms named were shifted. Any other kind of site may answer differently, which the errors leave out. A matched U is a fit to HSE06, and the linear response's is a curvature of r²SCAN's energy, so the two need not agree, and neither's error covers their difference.

## Charges and bonding of MgCu2Se3O8 in polymorph S817

It is one ordered structure, in space group P1.

Bader's analysis divides space at the surfaces across which the electron density has no gradient, so that each nucleus has a basin. The basins were found in the density of all electrons, rebuilt from the projector-augmented waves, with the weights of Yu and Trinkle in critic2. The smooth valence density was then added up in them, since a grid can't resolve the cusps at the nuclei.

The cell has 14 atoms, and these vectors in Å, which fix the axes x, y and z and all fractional coordinates: a₁ = (5.3269, 0.0067, -0.0417); a₂ = (0.9479, 6.2992, 0.0001); a₃ = (2.4844, 2.7251, 6.2725). The density is that of r²SCAN+rVV10 in VASP at 600 eV, on a 5×4×4 mesh of k-points, and is tabulated on a grid of 90×108×128 points. A Hubbard U − J of 4.1 eV on the d shell of Cu is added, as calculated in VASP for this composition, chosen within the range tried to match HSE06's moment, and the structure is kept as it was relaxed, without a U and with the relaxation's own spins. The spins are in the lowest collinear order that was found for a cell of 14 atoms, with opposed sublattices.

```
       N       E                     dE             d eps       ncg     rms          rms(c)
DAV:   1     0.214506940909E+04    0.21451E+04   -0.59235E+04 15400   0.262E+03
DAV:   2     0.257257915073E+03   -0.18878E+04   -0.17748E+04 17532   0.112E+03
DAV:   3    -0.128523565433E+03   -0.38578E+03   -0.35983E+03 21082   0.562E+02
DAV:   4    -0.165950365931E+03   -0.37427E+02   -0.36445E+02 21752   0.189E+02
DAV:   5    -0.167770920106E+03   -0.18206E+01   -0.17823E+01 20576   0.372E+01
DAV:   6    -0.167922835673E+03   -0.15192E+00   -0.14969E+00 21472   0.121E+01    0.228E+01
DAV:   7    -0.127911951429E+03    0.40011E+02   -0.26999E+01 19600   0.156E+02    0.134E+01
DAV:   8    -0.125077121640E+03    0.28348E+01   -0.14690E+01 20592   0.390E+01    0.679E+00
DAV:   9    -0.125241860228E+03   -0.16474E+00   -0.21449E+00 21528   0.292E+01    0.555E+00
DAV:  10    -0.125363835871E+03   -0.12198E+00   -0.60278E-01 22024   0.338E+01    0.166E+00
DAV:  11    -0.125398622486E+03   -0.34787E-01   -0.20407E-01 20592   0.921E+00    0.637E-01
DAV:  12    -0.125401648106E+03   -0.30256E-02   -0.27129E-02 20976   0.816E+00    0.330E-01
DAV:  13    -0.125403838424E+03   -0.21903E-02   -0.83711E-03 21312   0.268E+00    0.206E-01
DAV:  14    -0.125404169787E+03   -0.33136E-03   -0.26724E-03 19864   0.281E+00    0.113E-01
DAV:  15    -0.125404421491E+03   -0.25170E-03   -0.95463E-04 20080   0.534E-01    0.519E-02
DAV:  16    -0.125404461842E+03   -0.40352E-04   -0.21543E-04 21768   0.298E-01    0.374E-02
DAV:  17    -0.125404447241E+03    0.14601E-04   -0.16343E-04 20176   0.681E-01    0.164E-02
DAV:  18    -0.125404464636E+03   -0.17395E-04   -0.40563E-05 13824   0.110E-01    0.110E-02
DAV:  19    -0.125404476689E+03   -0.12053E-04   -0.89358E-06  9568   0.133E-01    0.638E-03
DAV:  20    -0.125404481118E+03   -0.44292E-05   -0.72062E-06  9256   0.683E-02    0.409E-03
DAV:  21    -0.125404481193E+03   -0.75072E-07   -0.26385E-06  8104   0.616E-02
   1 F= -.12540448E+03 E0= -.12540448E+03  d E =-.709095E-37  mag=    -0.0000
```

This is critic2's table, with the atoms in order of atomic number. Volumes are in bohr³, each of 0.14818 Å³. The last column has the valence electrons in each basin, and the columns cp, ncp and mult, which label the sites, aren't used. Nor are Pop and Lap, the sums of the whole density and its Laplacian, which the cusps spoil.

```
* Integrated atomic properties
# Integrable properties 1 to 4
# Id   cp   ncp   Name  Z   mult     Volume            Pop             Lap          electrons
  1    1    1      O    8   --   1.02710003E+02  9.06619413E+00  1.47987299E+00  7.07628920E+00
  2    2    2      O    8   --   1.08408170E+02  9.13609426E+00 -8.70191802E-01  7.13554264E+00
  3    3    3      O    8   --   1.02167200E+02  9.22688227E+00  1.89569122E-01  7.19040118E+00
  4    4    4      O    8   --   1.08758738E+02  9.17778384E+00 -3.48858645E-02  7.17202849E+00
  5    5    5      O    8   --   9.39612504E+01  9.11943817E+00  1.10651707E-01  7.12271101E+00
  6    6    6      O    8   --   1.06184873E+02  9.15454401E+00 -2.62003835E-02  7.12598510E+00
  7    7    7      O    8   --   1.14564640E+02  9.19332599E+00 -9.55005841E-01  7.17631526E+00
  8    8    8      O    8   --   8.92702545E+01  9.05650278E+00  5.11668759E-01  7.06500352E+00
  9    9    9      Mg   12  --   3.20597705E+01  1.02430958E+01  1.68007105E+00  2.97638925E-01
  10   10   10     Cu   29  --   8.52690514E+01  2.81559911E+01 -1.15349350E-01  1.78047387E+01
  11   11   11     Cu   29  --   7.74679623E+01  2.70859941E+01  1.21860935E-01  1.79931679E+01
  12   12   12     Se   34  --   1.19211730E+02  3.08584323E+01 -3.17540350E-02  3.98653273E+00
  13   13   13     Se   34  --   1.28887866E+02  3.19114650E+01 -2.06040368E+00  4.02285710E+00
  14   14   14     Se   34  --   1.54835063E+02  3.32537953E+01  9.63960304E-05  4.83078850E+00
------------------------------------------------------------------------------------------------
  Sum                            1.42375657E+03  2.34639539E+02 -1.06698148E-12  1.06000000E+02
```

critic2 took 3.9 s, reading the grids included, with 16 threads (AMD EPYC).

The basins hold 106.000 of the cell's 106 valence electrons, and fill 210.98 of its 210.98 Å³. An atom's charge is the valence count that the calculation gives it, less the electrons N in its basin. Its radius is that of a sphere of the basin's volume.

The moments are sums of VASP's spin density in soft-edged spheres round the atoms, as large as can be without overlapping (radii Cu 0.85 Å). They miss the spin between the spheres, so they can lie below VASP's projected moments.

| Site | Atoms | Fractional position | Valence | N | Charge (e) | Volume (Å³) | Radius (Å) | Moment in a sphere (μB) |
| --- | --- | --- | --- | --- | --- | --- | --- | --- |
| Mg | 1 | 0.693 0.752 0.101 | 2 | 0.298 | +1.702 | 4.75 | 1.04 | 0.00 |
| Cu1 | 1 | 0.532 0.444 0.576 | 19 | 17.805 | +1.195 | 12.64 | 1.44 | +0.69 |
| Cu2 | 1 | 0.939 0.604 0.763 | 19 | 17.993 | +1.007 | 11.48 | 1.40 | -0.58 |
| Se1 | 1 | 0.526 0.307 0.057 | 6 | 3.986 | +2.014 | 17.67 | 1.62 | 0.00 |
| Se2 | 1 | 0.332 0.978 0.719 | 6 | 4.023 | +1.977 | 19.10 | 1.66 | 0.00 |
| Se3 | 1 | 0.076 0.751 0.385 | 6 | 4.831 | +1.169 | 22.94 | 1.76 | -0.03 |
| O1 | 1 | 0.259 0.218 0.777 | 6 | 7.076 | -1.076 | 15.22 | 1.54 | +0.04 |
| O2 | 1 | 0.773 0.431 0.080 | 6 | 7.136 | -1.136 | 16.06 | 1.57 | -0.04 |
| O3 | 1 | 0.492 0.804 0.892 | 6 | 7.190 | -1.190 | 15.14 | 1.53 | 0.00 |
| O4 | 1 | 0.027 0.843 0.831 | 6 | 7.172 | -1.172 | 16.12 | 1.57 | -0.04 |
| O5 | 1 | 0.360 0.577 0.355 | 6 | 7.123 | -1.123 | 13.92 | 1.49 | +0.04 |
| O6 | 1 | 0.846 0.613 0.356 | 6 | 7.126 | -1.126 | 15.73 | 1.55 | +0.04 |
| O7 | 1 | 0.596 0.028 0.169 | 6 | 7.176 | -1.176 | 16.98 | 1.59 | -0.01 |
| O8 | 1 | 0.705 0.387 0.780 | 6 | 7.065 | -1.065 | 13.23 | 1.47 | -0.01 |

For an error bar the charges were found again in r²SCAN+U with lighter settings: 500 eV, a 2×2×2 mesh, a grid of 80×90×100 points and no rVV10.

```
* Integrated atomic properties
# Integrable properties 1 to 4
# Id   cp   ncp   Name  Z   mult     Volume            Pop             Lap          electrons
  1    1    1      O    8   --   1.02808386E+02  9.05209326E+00  2.15783174E+00  7.07548896E+00
  2    2    2      O    8   --   1.08716400E+02  9.22013517E+00 -5.15113946E-02  7.13531111E+00
  3    3    3      O    8   --   1.02477779E+02  9.17948431E+00 -3.54388042E-01  7.19142426E+00
  4    4    4      O    8   --   1.09575710E+02  9.28445885E+00 -2.29241085E-01  7.17606333E+00
  5    5    5      O    8   --   9.39351100E+01  9.12952177E+00  6.37806862E-02  7.12528213E+00
  6    6    6      O    8   --   1.06367821E+02  9.12405652E+00  3.43672323E-01  7.12813243E+00
  7    7    7      O    8   --   1.14124763E+02  9.17144744E+00  3.25065880E-01  7.17333426E+00
  8    8    8      O    8   --   8.92219139E+01  9.06891201E+00  1.74052445E-01  7.06147541E+00
  9    9    9      Mg   12  --   3.21284454E+01  1.01291224E+01 -1.10693501E-01  2.98257154E-01
  10   10   10     Cu   29  --   8.52129563E+01  2.66716764E+01  1.73221574E-01  1.78062745E+01
  11   11   11     Cu   29  --   7.73127168E+01  2.68697662E+01 -4.04166716E-02  1.79922736E+01
  12   12   12     Se   34  --   1.19307000E+02  3.06073288E+01  5.76460618E-02  3.99072672E+00
  13   13   13     Se   34  --   1.28071478E+02  3.12160587E+01 -2.54227175E+00  4.02109034E+00
  14   14   14     Se   34  --   1.54496092E+02  3.14872821E+01  3.32517316E-02  4.82486475E+00
------------------------------------------------------------------------------------------------
  Sum                            1.42375657E+03  2.30211344E+02 -3.89478727E-12  1.05999999E+02
```

critic2 took 2.5 s, reading the grids included, with 16 threads (AMD EPYC).

Then they were found with those settings in the hybrid HSE06, with no U.

```
       N       E                     dE             d eps       ncg     rms          rms(c)
DAV:   1    -0.923485287340E+02   -0.92349E+02   -0.16630E+00  3604   0.362E+01    0.105E+00
DAV:   2    -0.923579082058E+02   -0.93795E-02   -0.22042E-01  3546   0.172E+01    0.636E-01
DAV:   3    -0.923570854316E+02    0.82277E-03   -0.61640E-02  3494   0.847E+00    0.403E-01
DAV:   4    -0.923581330295E+02   -0.10476E-02   -0.11506E-02  2948   0.203E+00    0.354E-01
DAV:   5    -0.923573985146E+02    0.73451E-03   -0.34050E-03  2540   0.245E+00    0.251E-01
DAV:   6    -0.923569882171E+02    0.41030E-03   -0.12392E-03  1596   0.127E+00    0.179E-01
DAV:   7    -0.923569248170E+02    0.63400E-04   -0.19378E-03  1850   0.515E-01    0.129E-01
DAV:   8    -0.923568852483E+02    0.39569E-04   -0.42024E-04  1236   0.618E-01    0.958E-02
DAV:   9    -0.923569044907E+02   -0.19242E-04   -0.64901E-04  1338   0.313E-01    0.698E-02
DAV:  10    -0.923569078183E+02   -0.33276E-05   -0.21746E-04  1140   0.468E-01    0.523E-02
DAV:  11    -0.923569119392E+02   -0.41209E-05   -0.14987E-04  1136   0.301E-01    0.388E-02
DAV:  12    -0.923569224198E+02   -0.10481E-04   -0.14574E-04  1128   0.340E-01    0.294E-02
DAV:  13    -0.923569306213E+02   -0.82015E-05   -0.10386E-04  1126   0.297E-01    0.222E-02
DAV:  14    -0.923569388581E+02   -0.82369E-05   -0.88314E-05  1112   0.283E-01
   1 F= -.92356939E+02 E0= -.92356939E+02  d E =-.899110E-21  mag=     0.0000
```

```
* Integrated atomic properties
# Integrable properties 1 to 4
# Id   cp   ncp   Name  Z   mult     Volume            Pop             Lap          electrons
  1    1    1      O    8   --   1.03122534E+02  9.06963371E+00  2.16570196E+00  7.09262464E+00
  2    2    2      O    8   --   1.08905387E+02  9.23525442E+00 -5.25774083E-02  7.15012962E+00
  3    3    3      O    8   --   1.02801027E+02  9.19538007E+00 -3.19967525E-01  7.20692588E+00
  4    4    4      O    8   --   1.09819981E+02  9.29938598E+00 -3.04594758E-01  7.19074018E+00
  5    5    5      O    8   --   9.41993374E+01  9.14776615E+00  5.55333000E-02  7.14341889E+00
  6    6    6      O    8   --   1.06656009E+02  9.14131546E+00  3.48735631E-01  7.14527122E+00
  7    7    7      O    8   --   1.14568196E+02  9.18766430E+00  2.86699594E-01  7.18953599E+00
  8    8    8      O    8   --   8.93295399E+01  9.08593455E+00  1.99671063E-01  7.07837894E+00
  9    9    9      Mg   12  --   3.22122833E+01  1.01352950E+01 -1.40068346E-01  3.04027881E-01
  10   10   10     Cu   29  --   8.55406662E+01  2.66590182E+01  1.90833121E-01  1.77934499E+01
  11   11   11     Cu   29  --   7.76570039E+01  2.68589733E+01 -2.82959282E-02  1.79809984E+01
  12   12   12     Se   34  --   1.18318553E+02  3.05659895E+01  4.10917067E-02  3.95030730E+00
  13   13   13     Se   34  --   1.26832362E+02  3.11764624E+01 -2.46601078E+00  3.98219755E+00
  14   14   14     Se   34  --   1.53793691E+02  3.14532949E+01  2.32483641E-02  4.79199264E+00
------------------------------------------------------------------------------------------------
  Sum                            1.42375657E+03  2.30211368E+02 -1.82358642E-12  1.05999999E+02
```

The error bar is the root of the sum of the squares of the two changes in each element's mean. It covers the settings and the choice between these two functionals, and not the choice of how to divide space.

| Element | First run (e) | Lighter settings (e) | HSE06 (e) | ± |
| --- | --- | --- | --- | --- |
| Mg | +1.702 | +1.702 | +1.696 | 0.006 |
| Cu | +1.101 | +1.101 | +1.113 | 0.012 |
| Se | +1.720 | +1.721 | +1.758 | 0.037 |
| O | -1.133 | -1.133 | -1.150 | 0.016 |

Hirshfeld's rule divides space otherwise. It shares the density at each point among the atoms in proportion to their free, neutral densities, and usually gives smaller charges. Here it was applied to the smooth valence density of the first run.

```
* Integrated atomic properties
# Integrable properties 1 to 4
# Id   cp   ncp   Name  Z   mult     Volume            Pop             Lap          electrons
  1    1    1      O    8   --   7.00611309E+01  8.30282216E+00 -1.77732080E+00  6.30226624E+00
  2    2    2      O    8   --   7.13884248E+01  8.29124122E+00 -2.00640836E+00  6.27487017E+00
  3    3    3      O    8   --   6.37605842E+01  8.33915883E+00 -2.16271788E+00  6.27927454E+00
  4    4    4      O    8   --   6.49425414E+01  8.29506277E+00 -2.12575615E+00  6.27456501E+00
  5    5    5      O    8   --   6.19317560E+01  8.28021417E+00 -2.06132412E+00  6.26990927E+00
  6    6    6      O    8   --   6.55953030E+01  8.30090097E+00 -2.06682521E+00  6.25689614E+00
  7    7    7      O    8   --   7.16318836E+01  8.31776963E+00 -2.06639912E+00  6.27455449E+00
  8    8    8      O    8   --   6.06488267E+01  8.28834551E+00 -1.78134472E+00  6.29487650E+00
  9    9    9      Mg   12  --   1.22132864E+02  1.17075039E+01  4.33794402E+00  1.80593040E+00
  10   10   10     Cu   29  --   1.27888278E+02  2.89130350E+01  1.58619805E+00  1.85338340E+01
  11   11   11     Cu   29  --   1.13429135E+02  2.77409663E+01  1.19509823E+00  1.86111387E+01
  12   12   12     Se   34  --   1.71414409E+02  3.23532703E+01  3.39320924E+00  5.53053942E+00
  13   13   13     Se   34  --   1.77754356E+02  3.34149636E+01  3.25770015E+00  5.57656193E+00
  14   14   14     Se   34  --   1.81177079E+02  3.40942847E+01  2.27794667E+00  5.71478355E+00
------------------------------------------------------------------------------------------------
  Sum                            1.42375657E+03  2.34639539E+02 -2.49810839E-10  1.06000000E+02
```

critic2 took 8.6 s, reading the grids included, with 16 threads (AMD EPYC).

| Element | Valence | Mean N | Hirshfeld charge (e) | Bader charge (e) |
| --- | --- | --- | --- | --- |
| Mg | 2 | 1.806 | +0.194 | +1.702 |
| Cu | 19 | 18.572 | +0.428 | +1.101 |
| Se | 6 | 5.607 | +0.393 | +1.720 |
| O | 6 | 6.278 | -0.278 | -1.133 |

The nominal charges are oxidation states that were assumed with the composition, and not calculated, so they need not be this structure's. Against them the mean Bader charges are Mg +1.70 for +2 (85%), Cu +1.10 for +1 (110%), Se +1.72 for +4 (43%) and O -1.13 for -2 (57%).

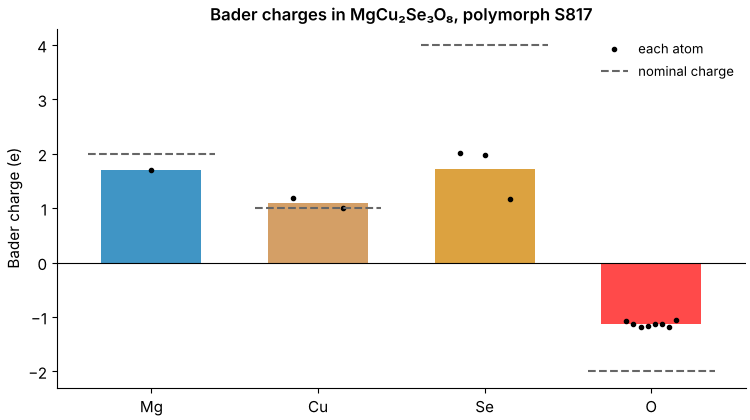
The Bader charge of each atom (dots) and each element's mean (bars), with the assumed nominal charges (dashed).

Neighbours are pairs with no third atom in the sphere that they span, and within 1.2 times either atom's nearest distance, with each distance scaled by the two covalent radii. A contact with under a fifth of the density of the densest one between the same elements is left out, as is one whose line dips twice. Along each pair's straight line the density of all electrons was interpolated, and its least value found. That lies close to the bond critical point of an unbent bond. It is low where closed shells touch, and higher where electrons are shared. Its place divides the distance into two radii.

| Pair | Distance (Å) | In the cell | Least density (e/Å³) | First radius (Å) | Second radius (Å) |
| --- | --- | --- | --- | --- | --- |
| Se1–O7 | 1.655 | 1 | 1.573 | 0.79 | 0.86 |
| Se2–O3 | 1.671 | 1 | 1.518 | 0.80 | 0.87 |
| Se2–O1 | 1.713 | 1 | 1.404 | 0.82 | 0.89 |
| Se1–O2 | 1.722 | 1 | 1.392 | 0.83 | 0.90 |
| Se3–O6 | 1.725 | 1 | 1.336 | 0.83 | 0.90 |
| Se2–O4 | 1.729 | 1 | 1.347 | 0.83 | 0.90 |
| Se3–O5 | 1.744 | 1 | 1.292 | 0.84 | 0.91 |
| Se1–O8 | 1.797 | 1 | 1.189 | 0.86 | 0.93 |
| Cu1–O8 | 1.882 | 1 | 0.713 | 0.92 | 0.96 |
| Cu1–O1 | 1.934 | 1 | 0.640 | 0.95 | 0.99 |
| Cu1–O5 | 1.937 | 1 | 0.627 | 0.93 | 1.01 |
| Cu2–O8 | 1.937 | 1 | 0.639 | 0.95 | 0.99 |
| Cu2–O4 | 1.948 | 1 | 0.605 | 0.95 | 0.99 |
| Cu1–O6 | 1.954 | 1 | 0.598 | 0.96 | 1.00 |
| Cu2–O2 | 2.026 | 1 | 0.522 | 0.97 | 1.05 |
| Cu2–Se3 | 2.377 | 1 | 0.539 | 1.05 | 1.33 |
| Mg–O7 | 1.978 | 1 | 0.321 | 0.87 | 1.11 |
| Mg–O3 | 2.030 | 1 | 0.274 | 0.89 | 1.14 |
| Mg–O6 | 2.078 | 1 | 0.258 | 0.89 | 1.18 |
| Mg–O2 | 2.079 | 1 | 0.264 | 0.89 | 1.19 |
| Mg–O4 | 2.090 | 1 | 0.240 | 0.90 | 1.19 |
| Mg–O5 | 2.112 | 1 | 0.241 | 0.91 | 1.20 |
| Mg–Cu2 | 2.839 | 1 | 0.107 | 1.11 | 1.73 |

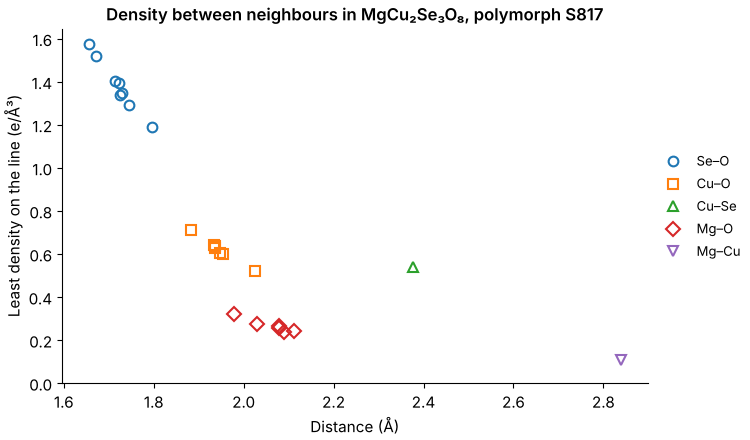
The least electron density on the straight line between each pair of neighbours, against their distance.

This is the density in e/Å³ along the densest contact of each pair of elements, against the share of the way from the first atom to the second.

| Share | Se–O, 1.66 Å | Cu–O, 1.88 Å | Cu–Se, 2.38 Å | Mg–O, 1.98 Å | Mg–Cu, 2.84 Å |
| --- | --- | --- | --- | --- | --- |
| 0.15 | 81 | 38.3 | 24 | 18.5 | 5.97 |
| 0.20 | 36.4 | 20.4 | 9.09 | 7.86 | 1.62 |
| 0.25 | 14.3 | 9.23 | 3.38 | 3.19 | 0.476 |
| 0.30 | 5.78 | 4.08 | 1.45 | 1.32 | 0.184 |
| 0.35 | 2.84 | 1.94 | 0.795 | 0.605 | 0.116 |
| 0.40 | 1.88 | 1.07 | 0.579 | 0.362 | 0.107 |
| 0.45 | 1.6 | 0.765 | 0.54 | 0.324 | 0.113 |
| 0.50 | 1.59 | 0.718 | 0.588 | 0.394 | 0.127 |
| 0.55 | 1.75 | 0.842 | 0.695 | 0.555 | 0.153 |
| 0.60 | 2.05 | 1.13 | 0.861 | 0.834 | 0.202 |
| 0.65 | 2.52 | 1.63 | 1.1 | 1.29 | 0.315 |
| 0.70 | 3.22 | 2.39 | 1.49 | 2.01 | 0.626 |
| 0.75 | 4.15 | 3.54 | 2.59 | 3.12 | 1.54 |
| 0.80 | 5.28 | 5.08 | 7.21 | 4.67 | 4.6 |
| 0.85 | 7.21 | 7.02 | 27.3 | 6.59 | 15.2 |

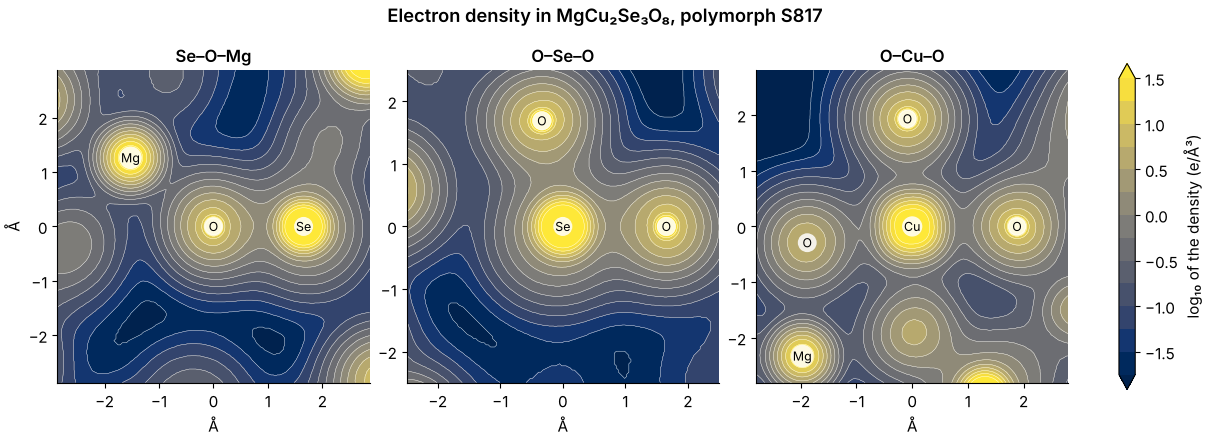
The density of all electrons in planes through Se–O–Mg, O–Se–O and O–Cu–O, with contours a quarter of a decade apart. Atoms within 0.35 Å of a plane are labelled.

The electron localisation function, ELF, is near 1 where electrons pair, 0.5 in a uniform gas, and near 0 between closed shells. It was found from the smooth valence orbitals, as the mean of the two spins', on a grid of 32×40×48 points, so it is only qualitative near a nucleus, and means nothing inside the cores. These are its values along the same lines.

| Share | Se–O | Cu–O | Cu–Se | Mg–O | Mg–Cu |
| --- | --- | --- | --- | --- | --- |
| 0.25 | 0.60 | 0.46 | 0.31 | 0.05 | 0.01 |
| 0.30 | 0.65 | 0.32 | 0.19 | 0.15 | 0.02 |
| 0.35 | 0.70 | 0.19 | 0.15 | 0.30 | 0.04 |
| 0.40 | 0.73 | 0.11 | 0.22 | 0.48 | 0.05 |
| 0.45 | 0.75 | 0.10 | 0.45 | 0.63 | 0.06 |
| 0.50 | 0.77 | 0.21 | 0.72 | 0.72 | 0.06 |
| 0.55 | 0.78 | 0.46 | 0.88 | 0.79 | 0.07 |
| 0.60 | 0.79 | 0.71 | 0.94 | 0.83 | 0.08 |
| 0.65 | 0.78 | 0.84 | 0.95 | 0.86 | 0.10 |
| 0.70 | 0.74 | 0.86 | 0.94 | 0.86 | 0.16 |
| 0.75 | 0.67 | 0.84 | 0.92 | 0.84 | 0.28 |

| Pair | Mean ELF where the density is least |
| --- | --- |
| Se–O | 0.75 |
| Cu–O | 0.16 |
| Cu–Se | 0.40 |
| Mg–O | 0.57 |
| Mg–Cu | 0.05 |

Only the outer shell of Mg counts in this ELF, which raises it beside that element even where a bond is ionic. A high value there doesn't show covalent bonding.

Its maxima above 0.6 that lie over 0.45 Å from every nucleus mark bonding pairs, lone pairs, or the closed outer shell of an anion or a cation. One this close to a heavy atom can lie inside its core. In a void with almost no density the function is unreliable. Those over 0.5 Å beyond the nearest atom's covalent radius aren't listed. This is the highest beside each site.

| Nearest site | ELF | Fractional position | Distance (Å) | Next nearest | Its distance (Å) |
| --- | --- | --- | --- | --- | --- |
| Se1 | 0.98 | 0.344 0.350 0.104 | 0.95 | O7 | 2.24 |
| Se2 | 0.98 | 0.406 0.000 0.583 | 0.89 | O3 | 2.23 |
| Se3 | 0.98 | 0.125 0.875 0.271 | 0.86 | O5 | 2.09 |
| O5 | 0.90 | 0.438 0.625 0.271 | 0.59 | Mg | 1.55 |
| O6 | 0.89 | 0.812 0.675 0.271 | 0.65 | Mg | 1.45 |
| O8 | 0.89 | 0.781 0.300 0.771 | 0.65 | Se1 | 2.08 |
| O2 | 0.89 | 0.844 0.350 0.125 | 0.63 | Se1 | 2.00 |
| O1 | 0.89 | 0.281 0.200 0.854 | 0.57 | Se2 | 1.98 |
| O4 | 0.88 | 0.969 0.900 0.771 | 0.59 | Cu2 | 1.94 |
| O7 | 0.88 | 0.500 0.975 0.229 | 0.59 | Se1 | 1.95 |
| O3 | 0.87 | 0.531 0.850 0.938 | 0.62 | Mg | 1.56 |

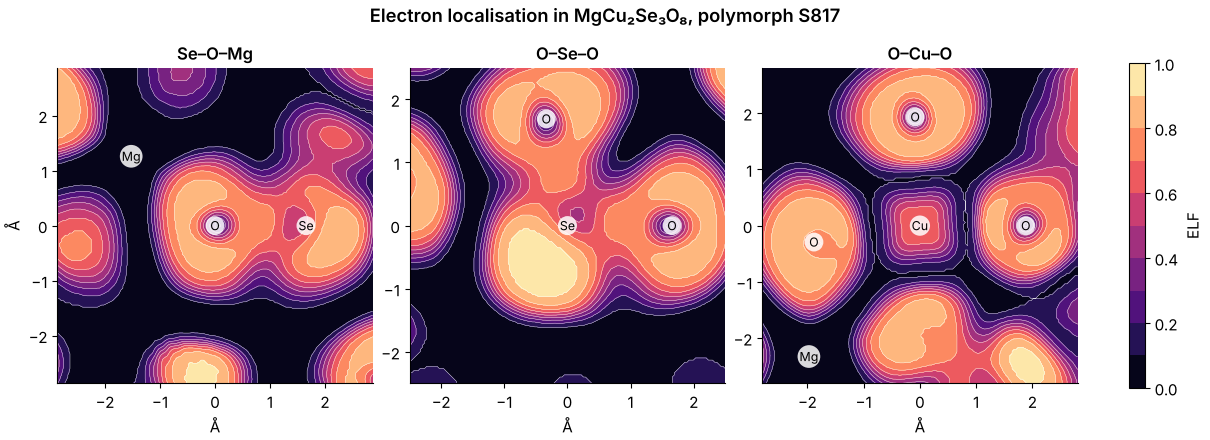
The electron localisation function of the valence electrons in planes through Se–O–Mg, O–Se–O and O–Cu–O. Atoms within 0.35 Å of a plane are labelled, and values inside their cores mean nothing. Any specks or ragged edges where the density is low are numerical noise.

VASP averages an electron's electrostatic energy in the smooth density over a small sphere round each nucleus. Between atoms of one element, a lower energy tends to bind the core electrons more tightly. It isn't a core level, which also feels exchange and correlation, and the true shape of the atom's own shells inside its sphere. So calculated core levels can split by more or less. These are VASP's values in eV, with the atoms in order of atomic number.

```
 average (electrostatic) potential at core
       1-121.6773       2-121.5367       3-121.3902       4-121.9293       5-121.8845
       6-121.9328       7-121.4149       8-122.1140       9 -40.1835      10-100.2519
      11 -99.8040      12 -62.6363      13 -62.6909      14 -61.7366
```

| Site | Energy at the core (eV) | Below the element's mean (eV) | Madelung potential of the Bader charges (V) | Of the nominal charges (V) |
| --- | --- | --- | --- | --- |
| Mg | -40.184 | 0.00 | -20.86 | -29.89 |
| Cu1 | -100.252 | +0.22 | -14.23 | -18.71 |
| Cu2 | -99.804 | -0.22 | -10.66 | -13.15 |
| Se1 | -62.636 | +0.28 | -22.18 | -43.28 |
| Se2 | -62.691 | +0.34 | -21.16 | -41.34 |
| Se3 | -61.737 | -0.62 | -12.45 | -34.94 |
| O1 | -121.677 | -0.06 | +12.64 | +21.33 |
| O2 | -121.537 | -0.20 | +12.78 | +20.06 |
| O3 | -121.390 | -0.34 | +14.51 | +24.08 |
| O4 | -121.929 | +0.19 | +14.53 | +23.49 |
| O5 | -121.885 | +0.15 | +12.64 | +24.01 |
| O6 | -121.933 | +0.20 | +12.01 | +22.81 |
| O7 | -121.415 | -0.32 | +14.40 | +25.85 |
| O8 | -122.114 | +0.38 | +12.95 | +20.17 |

The Madelung potentials are Ewald sums over point charges at the other nuclei. A higher one binds electrons more tightly, but it leaves out the atom's own charge and the shapes of its neighbours, so it need not follow small shifts. Their energy, E = ½ Σ qV, is -10.18 eV per atom with the Bader charges and -33.34 with the nominal ones.

## Thermal expansion and heat capacity of polymorph S817

The phonons here are calculated in the learned interatomic potential that was used for the structure search.

A harmonic crystal doesn't expand. A real one does because its frequencies change with strain, so that straining it can lower the phonons' free energy at the cost of some elastic energy. Two routes are taken. The first expands to first order about the static structure, which gives every direction. The second finds the least of the free energy over several volumes, which also gives the bulk modulus against temperature, but it keeps the static shape of the cell at each volume. Neither includes the change of frequency that the phonons' own amplitudes bring.

### Polymorph S817

The structure (P1, 14 atoms) was taken from DFT and relaxed again in the learned potential, since phonons need a structure at rest in the forces that are used. Its volume went from 15.070 to 15.336 Å³ per atom, a change of 1.8%, and the furthest that an atom moved within the cell was 0.191 Å. The conventional cell is then a = 5.340, b = 6.435 and c = 7.230 Å, with α = 65.3°, β = 72.0° and γ = 82.8°.

The force constants come from moving each of the 14 atoms of the primitive cell by ±0.02 Å along three axes, in a supercell of 2688 atoms whose shortest repeat is 36.7 Å. On a mesh of 12×10×10 wave vectors, which avoids Γ, the frequencies reach 28.43 THz and average 10.83 THz. The lowest is 0.20 THz, so none on this mesh is imaginary.

The softest interpolated modes were calculated again in supercells that hold their wave vectors, which are given in the conventional cell's reciprocal axes.

| q | Atoms in the supercell | Lowest mode as interpolated (THz) | Calculated directly (THz) |
| --- | --- | --- | --- |
| (0, 1/2, 0) | 28 | 0.29i | 0.33i |

The mesh's modes are spread as follows, per atom of the crystal. Each mode is divided among the elements by their shares of its kinetic energy.

| Frequency (THz) | All | O | Mg | Cu | Se |
| --- | --- | --- | --- | --- | --- |
| 0.00 to 0.95 | 0.0260 | 0.0077 | 0.0010 | 0.0068 | 0.0104 |
| 0.95 to 1.90 | 0.1474 | 0.0450 | 0.0046 | 0.0363 | 0.0614 |
| 1.90 to 2.84 | 0.1935 | 0.0561 | 0.0042 | 0.0474 | 0.0858 |
| 2.84 to 3.79 | 0.2226 | 0.0727 | 0.0049 | 0.0471 | 0.0980 |
| 3.79 to 4.74 | 0.1944 | 0.0720 | 0.0047 | 0.0511 | 0.0667 |
| 4.74 to 5.69 | 0.2149 | 0.0865 | 0.0049 | 0.0367 | 0.0868 |
| 5.69 to 6.63 | 0.1817 | 0.0867 | 0.0103 | 0.0432 | 0.0415 |
| 6.63 to 7.58 | 0.1082 | 0.0579 | 0.0106 | 0.0262 | 0.0135 |
| 7.58 to 8.53 | 0.1400 | 0.0458 | 0.0238 | 0.0510 | 0.0193 |
| 8.53 to 9.48 | 0.0764 | 0.0233 | 0.0291 | 0.0138 | 0.0102 |
| 9.48 to 10.43 | 0.1236 | 0.0688 | 0.0385 | 0.0059 | 0.0104 |
| 10.43 to 11.37 | 0.1460 | 0.1061 | 0.0154 | 0.0101 | 0.0144 |
| 11.37 to 12.32 | 0.1573 | 0.1129 | 0.0238 | 0.0069 | 0.0137 |
| 12.32 to 13.27 | 0.1495 | 0.1088 | 0.0193 | 0.0119 | 0.0095 |
| 13.27 to 14.22 | 0.1030 | 0.0758 | 0.0054 | 0.0133 | 0.0084 |
| 14.22 to 15.17 | 0.1014 | 0.0751 | 0.0120 | 0.0083 | 0.0061 |
| 16.11 to 17.06 | 0.0714 | 0.0576 | 0.0004 | 0.0063 | 0.0071 |
| 17.06 to 18.01 | 0.0714 | 0.0599 | 0.0003 | 0.0034 | 0.0078 |
| 19.90 to 20.85 | 0.0833 | 0.0725 | 0.0001 | 0.0016 | 0.0091 |
| 20.85 to 21.80 | 0.0595 | 0.0509 | 0.0001 | 0.0004 | 0.0082 |
| 21.80 to 22.75 | 0.0714 | 0.0599 | 0.0001 | 0.0001 | 0.0114 |
| 22.75 to 23.70 | 0.1406 | 0.1224 | 0.0001 | 0.0005 | 0.0176 |
| 23.70 to 24.64 | 0.0610 | 0.0535 | 0.0001 | 0.0001 | 0.0072 |
| 24.64 to 25.59 | 0.0127 | 0.0112 | 0.0000 | 0.0000 | 0.0015 |
| 26.54 to 27.49 | 0.0714 | 0.0633 | 0.0003 | 0.0001 | 0.0078 |
| 27.49 to 28.44 | 0.0714 | 0.0619 | 0.0003 | 0.0000 | 0.0091 |

#### Heat capacity and entropy

With x = hν/kT, a mode adds k·x²eˣ/(eˣ − 1)² to the heat capacity, k[x/(eˣ − 1) − ln(1 − e⁻ˣ)] to the entropy, and hν/2 + kT ln(1 − e⁻ˣ) to the free energy. These are averaged over the mesh, and given per atom. The mean square frequency is 174.33 THz², which corresponds to a Debye temperature of (h/k)·√(5⟨ν²⟩/3) = 818 K.

| T (K) | Free energy (meV) | Energy (meV) | Entropy (k) | Cv (k) | Cv (J/(g K)) |
| --- | --- | --- | --- | --- | --- |
| 0 | 67.18 | 67.18 | 0.0000 | 0.0000 | 0.0000 |
| 30 | 67.09 | 67.38 | 0.1137 | 0.2333 | 0.0526 |
| 40 | 66.95 | 67.64 | 0.1992 | 0.3684 | 0.0831 |
| 50 | 66.74 | 68.01 | 0.2960 | 0.5039 | 0.1136 |
| 75 | 65.82 | 69.45 | 0.5609 | 0.8164 | 0.1841 |
| 100 | 64.32 | 71.50 | 0.8337 | 1.0867 | 0.2450 |
| 125 | 62.23 | 74.10 | 1.1019 | 1.3203 | 0.2977 |
| 150 | 59.58 | 77.17 | 1.3609 | 1.5219 | 0.3431 |
| 200 | 52.65 | 84.46 | 1.8455 | 1.8472 | 0.4165 |
| 250 | 43.74 | 92.97 | 2.2852 | 2.0914 | 0.4715 |
| 300 | 33.02 | 102.40 | 2.6836 | 2.2752 | 0.5130 |
| 350 | 20.67 | 112.51 | 3.0452 | 2.4140 | 0.5443 |
| 400 | 6.82 | 123.15 | 3.3748 | 2.5197 | 0.5681 |
| 450 | −8.38 | 134.19 | 3.6765 | 2.6011 | 0.5864 |
| 500 | −24.82 | 145.54 | 3.9539 | 2.6645 | 0.6007 |
| 600 | −61.08 | 168.92 | 4.4483 | 2.7548 | 0.6211 |
| 700 | −101.30 | 192.93 | 4.8777 | 2.8139 | 0.6344 |
| 800 | −145.00 | 217.36 | 5.2563 | 2.8544 | 0.6435 |
| 900 | −191.78 | 242.09 | 5.5942 | 2.8832 | 0.6500 |
| 1000 | −241.32 | 267.03 | 5.8992 | 2.9044 | 0.6548 |

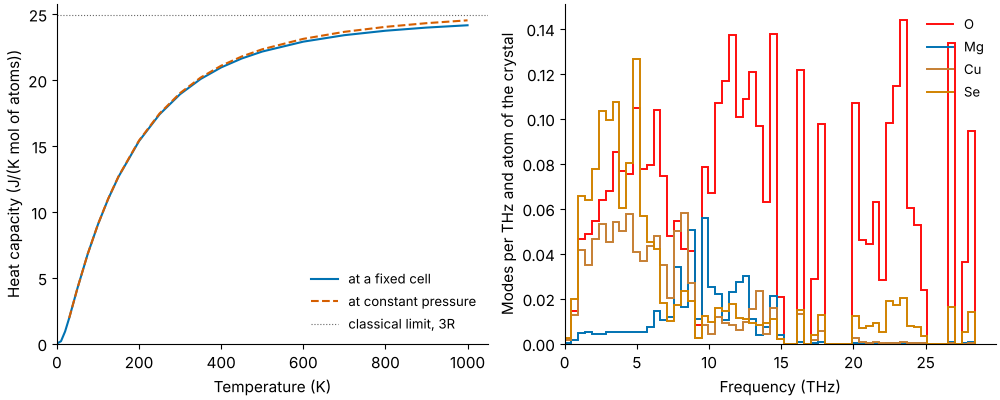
The lattice's heat capacity in S817 (left), and the density of the phonons from which it comes, divided among the elements by their shares of each mode's kinetic energy (right).

#### Stiffness

The cell was strained by ±0.6% in each of the six Voigt directions, with shears as engineering strains, and its atoms were relaxed each time. x, y and z are the Cartesian axes in which the conventional cell's unit vectors are a = (1.000, −0.011, −0.019), b = (0.136, 0.991, −0.002), c = (0.330, 0.378, 0.865). Stresses are in GPa, and positive in tension.

| Strain | xx | yy | zz | yz | xz | xy | Energy (meV/atom) | Largest shift (Å) |
| --- | --- | --- | --- | --- | --- | --- | --- | --- |
| +xx | 0.767 | 0.212 | 0.130 | −0.016 | −0.027 | 0.109 | 0.221 | 0.021 |
| −xx | −0.769 | −0.207 | −0.118 | 0.024 | 0.043 | −0.095 | 0.222 | 0.041 |
| +yy | 0.213 | 0.350 | 0.106 | −0.035 | −0.060 | 0.135 | 0.101 | 0.025 |
| −yy | −0.213 | −0.346 | −0.102 | 0.038 | 0.066 | −0.135 | 0.099 | 0.027 |
| +zz | 0.132 | 0.103 | 0.344 | 0.032 | −0.022 | 0.008 | 0.099 | 0.030 |
| −zz | −0.125 | −0.104 | −0.351 | −0.035 | 0.026 | −0.004 | 0.100 | 0.033 |
| +yz | −0.018 | −0.036 | 0.034 | 0.097 | 0.008 | −0.031 | 0.028 | 0.010 |
| −yz | 0.019 | 0.037 | −0.033 | −0.097 | −0.009 | 0.032 | 0.028 | 0.010 |
| +xz | −0.027 | −0.062 | −0.023 | 0.009 | 0.082 | −0.046 | 0.024 | 0.024 |
| −xz | 0.036 | 0.064 | 0.025 | −0.008 | −0.085 | 0.047 | 0.024 | 0.023 |
| +xy | 0.108 | 0.135 | 0.007 | −0.031 | −0.046 | 0.153 | 0.044 | 0.014 |
| −xy | −0.102 | −0.135 | −0.005 | 0.033 | 0.047 | −0.152 | 0.043 | 0.017 |

Each column of the stiffness is the difference between two such stresses over 0.012. So C₁₁ = (0.767 − (−0.769))/0.012 = 128.1 GPa. Making the matrix symmetric and giving it the relaxed structure's symmetry changes no entry by more than 0.4 GPa.

| C (GPa) | xx | yy | zz | yz | xz | xy |
| --- | --- | --- | --- | --- | --- | --- |
| xx | 128.1 | 35.2 | 21.0 | −3.2 | −5.6 | 17.3 |
| yy | 35.2 | 58.0 | 17.3 | −6.1 | −10.5 | 22.5 |
| zz | 21.0 | 17.3 | 57.9 | 5.6 | −4.0 | 1.0 |
| yz | −3.2 | −6.1 | 5.6 | 16.1 | 1.4 | −5.2 |
| xz | −5.6 | −10.5 | −4.0 | 1.4 | 13.9 | −7.7 |
| xy | 17.3 | 22.5 | 1.0 | −5.2 | −7.7 | 25.4 |

Its least eigenvalue is 9.5 GPa, so it resists every strain. Its inverse is the compliance S, and one over the sum of S's upper left nine entries is the static bulk modulus under even pressure, 28.5 GPa.

#### Grüneisen parameters

The force constants were calculated again in each of the twelve strained cells. A mode with eigenvector e and angular frequency ω then has γᵢ = −⟨e|∂D/∂εᵢ|e⟩/(2ω²) = −∂ln ω/∂εᵢ, where D is the dynamical matrix, and its volume parameter is the mean of γ along x, y and z. The optical modes at Γ are these. Modes within 0.005 THz share their mean. No separate long-range electric term is added to the phonons, so the splitting of longitudinal from transverse optical modes is missing at Γ and rough near it.

| Mode | THz | Mostly | γ xx | γ yy | γ zz | γ volume |
| --- | --- | --- | --- | --- | --- | --- |
| 4 | 1.20 | O 78% | −39.25 | −5.86 | −5.62 | −16.91 |
| 5 | 2.66 | Se 42% | −0.73 | 1.67 | −0.44 | 0.16 |
| 6 | 2.79 | Se 42% | 1.45 | 0.38 | 0.52 | 0.78 |
| 7 | 3.15 | Se 46% | 0.23 | 0.40 | 2.17 | 0.93 |
| 8 | 3.44 | Se 39% | 0.99 | 0.96 | 0.98 | 0.98 |
| 9 | 3.47 | Se 44% | 0.18 | 0.97 | 0.97 | 0.71 |
| 10 | 4.29 | Se 46% | 0.82 | 0.83 | 0.99 | 0.88 |
| 11 | 4.46 | O 36% | 1.08 | 0.98 | 1.31 | 1.12 |
| 12 | 4.78 | Se 61% | −0.54 | 0.32 | 0.30 | 0.03 |
| 13 | 5.11 | O 44% | 0.16 | 1.26 | 0.92 | 0.78 |
| 14 | 5.58 | O 36% | 0.08 | 0.22 | 0.48 | 0.26 |
| 15 | 5.77 | O 39% | 0.12 | 0.57 | 0.26 | 0.31 |
| 16 | 6.17 | O 66% | 0.32 | 0.69 | 0.01 | 0.34 |
| 17 | 6.41 | O 67% | 0.18 | 0.65 | 0.84 | 0.56 |
| 18 | 6.61 | O 43% | 0.39 | 0.84 | 0.37 | 0.53 |
| 19 | 7.52 | Cu 52% | 0.43 | 0.50 | 1.00 | 0.64 |
| 20 | 8.31 | Cu 46% | 0.33 | 0.39 | 0.50 | 0.40 |
| 21 | 8.97 | Mg 55% | 1.46 | 0.14 | 1.71 | 1.10 |
| 22 | 9.72 | Mg 53% | 1.60 | 0.23 | 0.95 | 0.93 |
| 23 | 10.45 | O 75% | 0.77 | 0.11 | −0.21 | 0.22 |
| 24 | 10.84 | O 85% | 0.11 | −0.05 | 0.13 | 0.06 |
| 25 | 11.17 | O 81% | 0.27 | 0.92 | 0.81 | 0.67 |
| 26 | 11.75 | O 77% | 1.36 | 0.55 | 0.97 | 0.96 |
| 27 | 12.20 | O 62% | 0.79 | 1.21 | 0.59 | 0.86 |
| 28 | 12.47 | O 48% | 0.36 | 2.01 | −0.16 | 0.74 |
| 29 | 13.07 | O 86% | 1.06 | 0.45 | 0.37 | 0.63 |
| 30 | 13.19 | O 61% | 0.91 | 0.68 | 0.40 | 0.66 |
| 31 | 13.69 | O 82% | 0.13 | 1.01 | −0.16 | 0.33 |
| 32 | 14.37 | O 79% | 1.74 | 0.49 | 0.74 | 0.99 |
| 33 | 16.24 | O 82% | 0.72 | 0.19 | −0.09 | 0.27 |
| 34 | 17.68 | O 84% | 0.52 | 0.23 | 0.22 | 0.32 |
| 35 | 20.35 | O 88% | 0.39 | 0.19 | 0.54 | 0.37 |
| 36 | 20.75 | O 83% | 1.07 | −0.02 | 0.39 | 0.48 |
| 37 | 22.27 | O 85% | 1.08 | 0.26 | 0.22 | 0.52 |
| 38 | 22.98 | O 84% | 0.52 | −0.17 | −0.08 | 0.09 |
| 39 | 23.31 | O 89% | 1.31 | 0.22 | 0.31 | 0.61 |
| 40 | 23.60 | O 89% | 0.58 | 0.33 | 0.28 | 0.39 |
| 41 | 26.89 | O 89% | 0.75 | 0.17 | −0.01 | 0.30 |
| 42 | 27.85 | O 87% | 0.06 | 0.42 | −0.11 | 0.12 |

Over the whole mesh, with the branches numbered by frequency at each wave vector:

| Branch | Range (THz) | Mean γ | Its standard deviation | Heat capacity at 300 K (k) | Mostly |
| --- | --- | --- | --- | --- | --- |
| 1 | 0.20 to 1.63 | −4.04 | 8.93 | 0.997 | Se 41% |
| 2 | 0.29 to 1.99 | −0.85 | 1.24 | 0.996 | Se 44% |
| 3 | 0.49 to 2.56 | −0.51 | 1.80 | 0.992 | Se 41% |
| 4 | 1.30 to 2.68 | −0.05 | 1.99 | 0.989 | Se 42% |
| 5 | 2.10 to 2.97 | 0.87 | 0.51 | 0.985 | Se 46% |
| 6 | 2.48 to 3.31 | 0.76 | 0.39 | 0.981 | Se 46% |
| 7 | 2.92 to 3.54 | 0.99 | 0.31 | 0.978 | Se 48% |
| 8 | 3.21 to 3.95 | 0.74 | 0.32 | 0.973 | Se 39% |
| 9 | 3.48 to 4.18 | 0.78 | 0.32 | 0.968 | O 38% |
| 10 | 3.76 to 4.58 | 0.75 | 0.30 | 0.963 | O 38% |
| 11 | 4.23 to 4.91 | 0.56 | 0.26 | 0.958 | Se 39% |
| 12 | 4.62 to 5.20 | 0.40 | 0.29 | 0.951 | Se 47% |
| 13 | 4.87 to 5.34 | 0.56 | 0.24 | 0.946 | Se 43% |
| 14 | 5.22 to 5.79 | 0.38 | 0.22 | 0.937 | O 43% |
| 15 | 5.66 to 6.24 | 0.41 | 0.15 | 0.928 | O 45% |
| 16 | 6.00 to 6.61 | 0.39 | 0.10 | 0.920 | O 48% |
| 17 | 6.40 to 7.01 | 0.45 | 0.12 | 0.911 | O 53% |
| 18 | 6.59 to 7.75 | 0.65 | 0.14 | 0.897 | O 56% |
| 19 | 7.47 to 8.06 | 0.66 | 0.10 | 0.882 | Cu 35% |
| 20 | 7.92 to 8.44 | 0.46 | 0.14 | 0.867 | Cu 40% |
| 21 | 8.54 to 9.11 | 0.76 | 0.19 | 0.850 | Mg 37% |
| 22 | 9.37 to 9.83 | 0.94 | 0.11 | 0.823 | O 48% |
| 23 | 9.79 to 10.58 | 0.35 | 0.15 | 0.804 | O 64% |
| 24 | 10.47 to 11.01 | 0.44 | 0.14 | 0.785 | O 70% |
| 25 | 10.96 to 11.52 | 0.70 | 0.16 | 0.769 | O 78% |
| 26 | 11.33 to 11.87 | 0.78 | 0.15 | 0.756 | O 73% |
| 27 | 11.75 to 12.29 | 0.78 | 0.11 | 0.742 | O 70% |
| 28 | 12.23 to 12.79 | 0.68 | 0.10 | 0.725 | O 67% |
| 29 | 12.70 to 13.10 | 0.71 | 0.13 | 0.708 | O 78% |
| 30 | 13.17 to 13.66 | 0.60 | 0.05 | 0.691 | O 73% |
| 31 | 13.72 to 14.46 | 0.59 | 0.21 | 0.664 | O 74% |
| 32 | 14.22 to 14.85 | 0.75 | 0.20 | 0.648 | O 75% |
| 33 | 16.18 to 16.51 | 0.31 | 0.03 | 0.582 | O 81% |
| 34 | 17.43 to 17.75 | 0.29 | 0.02 | 0.537 | O 84% |
| 35 | 20.15 to 20.49 | 0.39 | 0.02 | 0.443 | O 88% |
| 36 | 20.76 to 21.76 | 0.44 | 0.03 | 0.412 | O 85% |
| 37 | 22.19 to 22.63 | 0.34 | 0.14 | 0.378 | O 84% |
| 38 | 22.93 to 23.37 | 0.35 | 0.10 | 0.356 | O 87% |
| 39 | 23.23 to 23.72 | 0.45 | 0.09 | 0.345 | O 87% |
| 40 | 23.61 to 24.78 | 0.52 | 0.11 | 0.324 | O 88% |
| 41 | 26.68 to 27.01 | 0.26 | 0.04 | 0.259 | O 89% |
| 42 | 27.86 to 28.43 | 0.12 | 0.01 | 0.231 | O 87% |

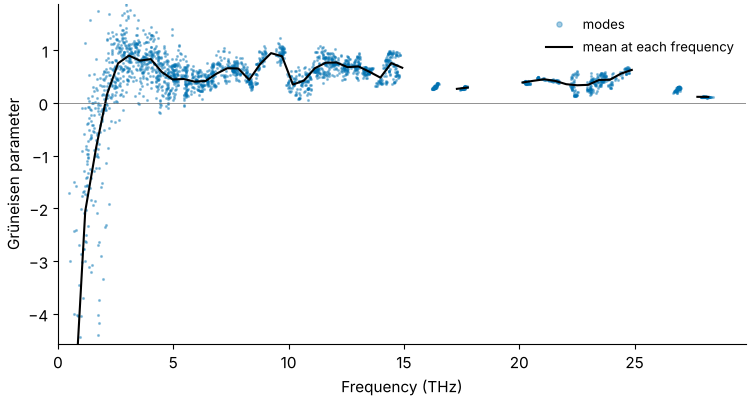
The volume Grüneisen parameters of 2,500 modes of S817 picked at random from the mesh, of which 22 lie outside the plot. A positive one softens as the crystal swells. Modes with a negative one hold 8.4% of the heat capacity at 300 K.

#### Expansion to first order

Warming at a fixed cell builds up a thermal pressure, positive in compression, whose slope with temperature is Σ c·γᵢ/V over the modes, where c is a mode's heat capacity. Letting the cell yield turns that into α = S·Σ c·γ/V. At 300 K, Cv = 2.2752 k per atom and V = 15.336 Å³ per atom, so Cv/V = 2.0484 MPa/K.

| Direction | γ, weighted by heat capacity | Thermal pressure's slope (MPa/K) | α (10⁻⁶/K) |
| --- | --- | --- | --- |
| xx | 0.176 | 0.361 | −2.58 |
| yy | 0.455 | 0.932 | 22.47 |
| zz | 0.426 | 0.872 | 11.32 |
| yz | −0.037 | −0.076 | −7.17 |
| xz | 0.028 | 0.057 | 15.10 |
| xy | −0.007 | −0.014 | −16.06 |

The first three add up to a volume coefficient of 31.2×10⁻⁶/K, and the shears are engineering strains. The tensor's principal values are −7.2, 11.4, 27.0×10⁻⁶/K. Zero-point motion alone swells the static cell by 0.79% in volume. The heat capacity at constant pressure adds T·V·α·C·α, which is 0.0105 k per atom at 300 K.

| T (K) | γ = αBV/Cv | α along a (10⁻⁶/K) | along b | along c | α volume | Volume over the static one (%) | Cp (J/(K mol of atoms)) |
| --- | --- | --- | --- | --- | --- | --- | --- |
| 30 | −0.208 | −4.11 | 1.62 | −0.91 | −1.53 | 0.779 | 1.941 |
| 40 | 0.104 | −4.81 | 3.78 | 0.77 | 1.21 | 0.779 | 3.065 |
| 50 | 0.257 | −5.25 | 5.83 | 2.30 | 4.08 | 0.781 | 4.192 |
| 75 | 0.399 | −5.67 | 9.83 | 4.93 | 10.28 | 0.800 | 6.795 |
| 100 | 0.441 | −5.58 | 12.57 | 6.56 | 15.11 | 0.832 | 9.048 |
| 125 | 0.455 | −5.27 | 14.57 | 7.73 | 18.95 | 0.874 | 10.997 |
| 150 | 0.459 | −4.87 | 16.07 | 8.64 | 22.02 | 0.926 | 12.682 |
| 200 | 0.454 | −4.04 | 18.04 | 9.95 | 26.43 | 1.048 | 15.405 |
| 250 | 0.444 | −3.30 | 19.17 | 10.79 | 29.29 | 1.188 | 17.456 |
| 300 | 0.435 | −2.69 | 19.85 | 11.36 | 31.21 | 1.339 | 19.005 |
| 350 | 0.427 | −2.20 | 20.29 | 11.76 | 32.54 | 1.499 | 20.180 |
| 400 | 0.421 | −1.82 | 20.58 | 12.04 | 33.50 | 1.664 | 21.080 |
| 450 | 0.417 | −1.53 | 20.78 | 12.24 | 34.20 | 1.833 | 21.777 |
| 500 | 0.413 | −1.29 | 20.93 | 12.40 | 34.74 | 2.006 | 22.326 |
| 600 | 0.408 | −0.96 | 21.13 | 12.61 | 35.47 | 2.357 | 23.117 |
| 700 | 0.405 | −0.74 | 21.25 | 12.74 | 35.93 | 2.714 | 23.650 |
| 800 | 0.402 | −0.58 | 21.34 | 12.83 | 36.24 | 3.075 | 24.027 |
| 900 | 0.401 | −0.48 | 21.39 | 12.89 | 36.46 | 3.439 | 24.307 |
| 1000 | 0.400 | −0.40 | 21.43 | 12.93 | 36.62 | 3.804 | 24.523 |

Under 30 K the mesh is too coarse for the few modes that count.

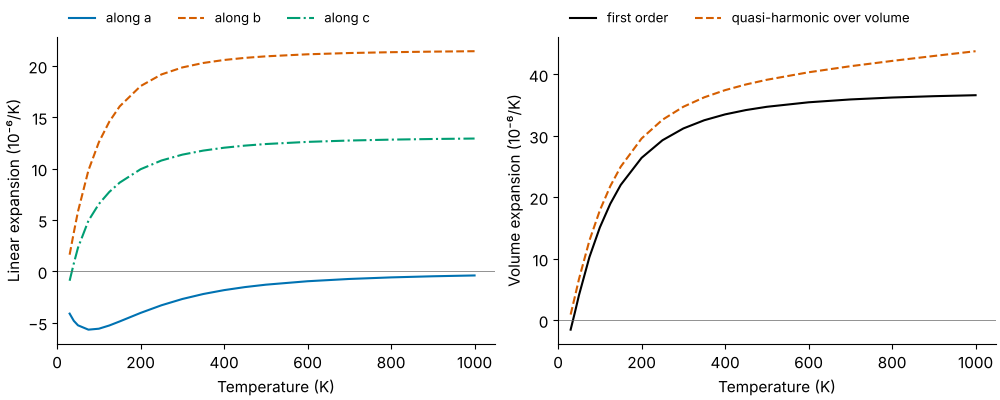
The coefficients of thermal expansion of S817, along the conventional cell's axes to first order (left) and of its volume (right). The quasi-harmonic curve ends where its least free energy leaves the volumes in the fit, or at 1,000 K.

#### The quasi-harmonic approximation over volume

At each of these volumes the cell's shape and the atoms were relaxed in the static potential, and the phonons were calculated again. Energies are in meV per atom, the static one being measured from the static minimum.

| Change (%) | Volume (Å³/atom) | Static energy | Static pressure (GPa) | Lowest mode (THz) | Mean (THz) | Phonons' free energy at 0 K | 300 K | 600 K | 900 K | In the fit |
| --- | --- | --- | --- | --- | --- | --- | --- | --- | --- | --- |
| −3.5 | 14.799 | 1.61 | 0.942 | 0.21 | 10.932 | 67.82 | 34.37 | −58.60 | −188.14 | yes |
| −2.0 | 15.029 | 0.54 | 0.558 | 0.18 | 10.893 | 67.57 | 33.78 | −59.71 | −189.77 | yes |
| −1.0 | 15.182 | 0.14 | 0.282 | 0.09 | 10.862 | 67.38 | 33.38 | −60.44 | −190.83 | yes |
| 0.0 | 15.336 | 0.00 | 0.000 | 0.20 | 10.829 | 67.18 | 33.02 | −61.08 | −191.77 | yes |
| 1.0 | 15.489 | 0.14 | −0.288 | 0.20 | 10.793 | 66.95 | 32.65 | −61.73 | −192.73 | yes |
| 2.0 | 15.642 | 0.55 | −0.575 | 0.21 | 10.756 | 66.73 | 32.28 | −62.38 | −193.67 | yes |
| 3.5 | 15.872 | 1.68 | −1.000 | 0.21 | 10.699 | 66.37 | 31.70 | −63.36 | −195.10 | yes |
| 5.0 | 16.102 | 3.42 | −1.418 | 0.21 | 10.638 | 65.99 | 31.08 | −64.44 | −196.66 | yes |
| 7.0 | 16.409 | 6.65 | −1.952 | 0.21 | 10.554 | 65.47 | 30.21 | −65.96 | −198.87 | yes |
| 9.5 | 16.793 | 12.08 | −2.576 | 0.21 | 10.446 | 64.80 | 29.03 | −68.02 | −201.88 | yes |

The static energy is fitted by a third-order Birch–Murnaghan curve, which gives the calculated pressures within 0.04 GPa, and the phonons' free energy by a parabola, which misses it at 300 K by at most 0.052 meV per atom. Their sum F is least at the equilibrium volume. There B = V·∂²F/∂V², α = (∂s/∂V)/B with s the entropy, and Cp = Cv + T·V·B·α².

| T (K) | Volume (Å³/atom) | B (GPa) | α volume (10⁻⁶/K) | The same to first order | Cp (J/(K mol of atoms)) |
| --- | --- | --- | --- | --- | --- |
| 0 | 15.4519 | 27.6 | 0.0 | 0.0 | 0.000 |
| 50 | 15.4529 | 27.6 | 6.7 | 4.1 | 4.212 |
| 75 | 15.4569 | 27.6 | 13.0 | 10.3 | 6.823 |
| 100 | 15.4628 | 27.6 | 17.9 | 15.1 | 9.081 |
| 125 | 15.4708 | 27.7 | 21.8 | 19.0 | 11.034 |
| 150 | 15.4798 | 27.7 | 25.0 | 22.0 | 12.721 |
| 200 | 15.5007 | 27.7 | 29.6 | 26.4 | 15.446 |
| 250 | 15.5251 | 27.7 | 32.6 | 29.3 | 17.498 |
| 300 | 15.5516 | 27.7 | 34.7 | 31.2 | 19.049 |
| 350 | 15.5790 | 27.6 | 36.3 | 32.5 | 20.226 |
| 400 | 15.6079 | 27.6 | 37.4 | 33.5 | 21.128 |
| 450 | 15.6373 | 27.6 | 38.4 | 34.2 | 21.829 |
| 500 | 15.6677 | 27.5 | 39.1 | 34.7 | 22.381 |
| 600 | 15.7300 | 27.4 | 40.4 | 35.5 | 23.183 |
| 700 | 15.7948 | 27.2 | 41.3 | 35.9 | 23.729 |
| 800 | 15.8606 | 27.1 | 42.2 | 36.2 | 24.122 |
| 900 | 15.9284 | 26.9 | 43.0 | 36.5 | 24.421 |
| 1000 | 15.9976 | 26.7 | 43.8 | 36.6 | 24.659 |

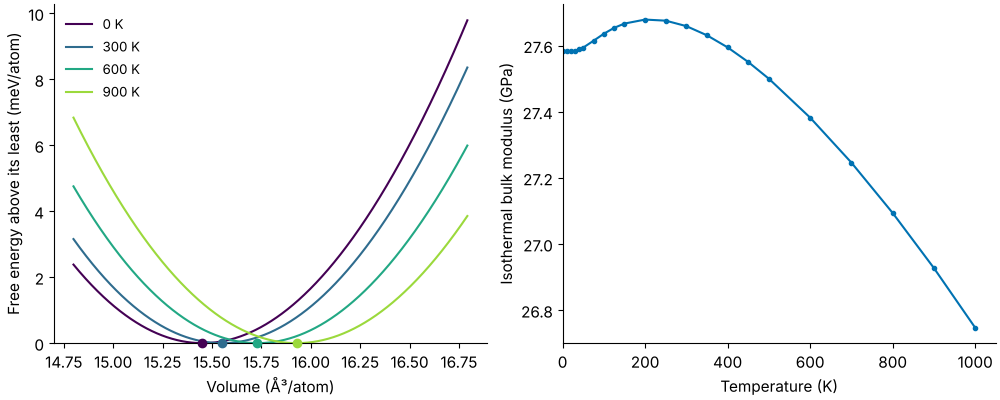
The fitted quasi-harmonic free energy of S817 against volume, each curve measured from its own lowest value, with a dot on each minimum that lies inside the range (left). The bulk modulus is the curvature at the minimum (right).

#### Error bars

The first-order calculation was repeated with a supercell of 1036 atoms, a mesh of 8×8×8 and strains of ±1.0%. Its lowest mode is 0.23 THz. At 300 K the two runs give the following.

| Run | α along a (10⁻⁶/K) | along b | along c | α volume | γ = αBV/Cv | Static B (GPa) | Cp (J/(K mol of atoms)) | Entropy (J/(K mol of atoms)) |
| --- | --- | --- | --- | --- | --- | --- | --- | --- |
| Main | −2.69 | 19.85 | 11.36 | 31.21 | 0.43 | 28.53 | 19.00 | 22.31 |
| Repeated | 6.98 | 16.13 | 10.12 | 35.49 | 0.49 | 28.30 | 19.02 | 22.31 |

The fit over volume was repeated without an outer volume.

| Fit | B (GPa) | α volume (10⁻⁶/K) |
| --- | --- | --- |
| All volumes | 27.66 | 34.74 |
| Without the smallest | 27.73 | 32.98 |
| Without the largest | 28.10 | 33.89 |

| Value | Source | Arithmetic | Change |
| --- | --- | --- | --- |
| Volume expansion, first order (10⁻⁶/K) | supercell, mesh and strain | 35.49 − 31.21 | 4.28 |
| Volume expansion, first order (10⁻⁶/K) | the two theories | 34.74 − 31.21 | 3.53 |
| Volume expansion, quasi-harmonic over volume (10⁻⁶/K) | the two theories | 31.21 − 34.74 | −3.53 |
| Volume expansion, quasi-harmonic over volume (10⁻⁶/K) | the fit's range | 32.98 − 34.74 | −1.76 |
| Grüneisen parameter, αBV/Cv | supercell, mesh and strain | 0.49 − 0.43 | 0.06 |
| Grüneisen parameter, αBV/Cv | the two theories | 3.53 × 0.0139, which is BV/Cv in 10⁶ K | 0.05 |
| Cp (J/(K mol of atoms)) | supercell, mesh and strain | 19.02 − 19.00 | 0.02 |
| Cp (J/(K mol of atoms)) | the expansion's bar | 2 × 5.55/45.52 × 0.09, which is Cp − Cv; 45.52 is the sum of the principal expansions without their signs | 0.02 |
| Vibrational entropy (J/(K mol of atoms)) | supercell, mesh and strain | 22.31 − 22.31 | 0.00 |
| Static bulk modulus (GPa) | supercell, mesh and strain | 28.30 − 28.53 | −0.23 |
| Bulk modulus, quasi-harmonic over volume (GPa) | the fit's range | 28.10 − 27.66 | 0.44 |

A value's bar is the root of the sum of the squares of its changes, and at least one in the last place that is printed.

### The polymorph's values

| At 300 K | Value | Error bar | The bar covers |
| --- | --- | --- | --- |
| Volume expansion, first order (10⁻⁶/K) | 31.2 | ±5.5 | supercell, mesh and strain; the two theories |
| Volume expansion, quasi-harmonic over volume (10⁻⁶/K) | 34.7 | ±3.9 | the two theories; the fit's range |
| Grüneisen parameter, αBV/Cv | 0.43 | ±0.08 | supercell, mesh and strain; the two theories |
| Cp (J/(K mol of atoms)) | 19.00 | ±0.03 | supercell, mesh and strain; the expansion's bar |
| Vibrational entropy (J/(K mol of atoms)) | 22.31 | ±0.01 | supercell, mesh and strain |
| Static bulk modulus (GPa) | 28.5 | ±0.2 | supercell, mesh and strain |
| Bulk modulus, quasi-harmonic over volume (GPa) | 27.7 | ±0.4 | the fit's range |
| Cp (J/(g K)) | 0.515 | ±0.001 | supercell, mesh and strain; the expansion's bar |
| Debye temperature of the hot limit, from the mean square frequency (K) | 818 | not calculated | nothing |

The linear expansion of S817 at 300 K, to first order and in 10⁻⁶/K, is:

| Run | Along a | Along b | Along c | Least principal value | Middle | Greatest |
| --- | --- | --- | --- | --- | --- | --- |
| Main | −2.7 | 19.9 | 11.4 | −7.2 | 11.4 | 27.0 |
| Repeated with other settings | 7.0 | 16.1 | 10.1 | 0.0 | 9.4 | 26.0 |

As a test, six supercells were drawn from the harmonic phonons' own distribution of displacements, with zero-point motion. This is the rms force that the harmonic constants miss in them, as a share of the whole, at the first of 100, 300 and 600 K where it passes 40%. The test's supercell is smaller than the phonons', and has harmonic constants of its own. A large share need not shift an element's mean frequency much.

| T (K) | All atoms of S817 | O | Mg | Cu | Se |
| --- | --- | --- | --- | --- | --- |
| 600 | 44% | 47% | 48% | 35% | 41% |

No bar covers anharmonicity beyond the quasi-harmonic level or the functional's error. With the force constants interpolated between the supercell's own wave vectors, S817 has imaginary modes down to 0.29i THz, which are left out of any sum that meets them. At q = (0, 1/2, 0) in the conventional cell's reciprocal axes, interpolation gives 0.29i THz, and a supercell that holds that wave vector gives 0.33i THz. So the structure may distort when cold, and values that hang on the lowest modes are unsure. The potential has no spins, so magnetic order, its heat capacity and its coupling to the lattice are left out. In S817 44% of the rms force at 600 K isn't harmonic, so its values at that temperature and above are rough. No separate long-range electric term is added to the phonons, so the splitting of longitudinal from transverse optical modes is missing at Γ and rough near it. Values above room temperature assume that the phase survives.

## Powder patterns and thermal motion of polymorph S817

DFT here is VASP in r²SCAN+rVV10.

The phonons here are calculated in the learned interatomic potential that was used for the structure search.

A powder pattern is how a laboratory would recognise the phase. The lines' places follow from the cell by Bragg's law, λ = 2d sin θ, and their strengths from the structure factor F = Σ f·exp(−2π² g·U·g)·exp(2πi g·r), summed over the atoms. Here g is the reciprocal vector of length 1/d, r an atom's place, U its tensor of mean square displacements, and f its scattering strength. For X-rays f starts at the atomic number and falls with sin θ/λ, and for neutrons it's a fixed length, which doesn't grow with the atomic number. Both come from standard tables for neutral, natural atoms. The wavelength is set to λ = 1.5406 Å (copper Kα₁) throughout.

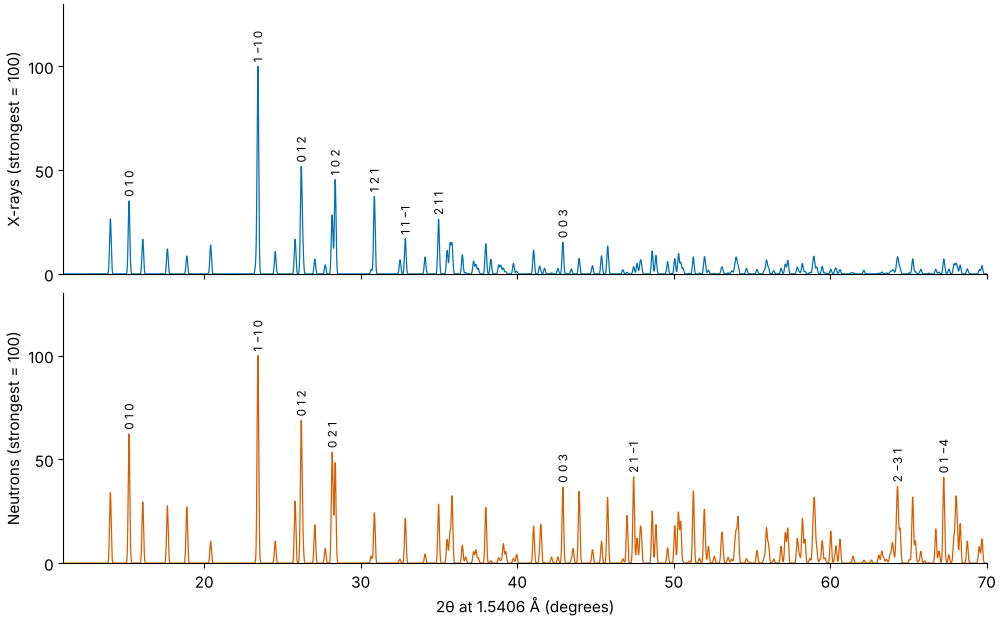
The calculated powder pattern of S817, for X-rays (top) and neutrons (bottom). Lines are given a full width of 0.12°, and some strong peaks are labelled, in the conventional cell of S817, by the reflection that adds the most at their top.

### Polymorph S817

DFT's static cell, in P1, has a = 5.327, b = 6.370 and c = 7.276 Å, with α = 65.1°, β = 70.4° and γ = 81.4°. The thermal strain comes from the learned potential's phonons in twelve strained cells. To first order it is the elastic compliance times Σ E·γ/V, where E is a mode's energy with its zero-point part, γ its Grüneisen tensor and V the volume. At 300 K that gives 0.11%, 0.71% and 0.46% along a, b and c. The cell then has a = 5.333, b = 6.415 and c = 7.309 Å, with α = 65.2°, β = 70.3° and γ = 81.6°, which is 1.3% larger in volume. The fractional coordinates are left as DFT's.

#### Thermal motion

An atom of mass m has U = Σ E·e·e*/(m·ω²), averaged over the mesh's wave vectors and summed over the branches, where E is a mode's energy with its zero-point part and e the atom's part of its eigenvector. These come from the learned potential's harmonic phonons, on a mesh of 12×10×10. A finite mesh misses a little of the longest waves' motion. At 300 K the distinct sites have the following, in Å², with B = 8π²U for the mean.

| Element and Wyckoff letter | x | y | z | Least U | Middle | Greatest | Mean U | B |
| --- | --- | --- | --- | --- | --- | --- | --- | --- |
| O a | 0.2593 | 0.2185 | 0.7772 | 0.0101 | 0.0171 | 0.0263 | 0.0178 | 1.41 |
| O a | 0.7733 | 0.4313 | 0.0798 | 0.0096 | 0.0136 | 0.0166 | 0.0133 | 1.05 |
| O a | 0.4918 | 0.8042 | 0.8919 | 0.0121 | 0.0199 | 0.0544 | 0.0288 | 2.27 |
| O a | 0.0272 | 0.8431 | 0.8309 | 0.0077 | 0.0158 | 0.0539 | 0.0258 | 2.04 |
| O a | 0.3600 | 0.5775 | 0.3550 | 0.0092 | 0.0118 | 0.0180 | 0.0130 | 1.03 |
| O a | 0.8460 | 0.6129 | 0.3561 | 0.0082 | 0.0116 | 0.0239 | 0.0146 | 1.15 |
| O a | 0.5963 | 0.0283 | 0.1689 | 0.0094 | 0.0169 | 0.0423 | 0.0229 | 1.80 |
| O a | 0.7052 | 0.3867 | 0.7798 | 0.0089 | 0.0130 | 0.0210 | 0.0143 | 1.13 |
| Mg a | 0.6928 | 0.7516 | 0.1007 | 0.0096 | 0.0113 | 0.0137 | 0.0115 | 0.91 |
| Cu a | 0.5318 | 0.4438 | 0.5762 | 0.0080 | 0.0098 | 0.0156 | 0.0111 | 0.88 |
| Cu a | 0.9388 | 0.6042 | 0.7626 | 0.0080 | 0.0112 | 0.0295 | 0.0162 | 1.28 |
| Se a | 0.5259 | 0.3067 | 0.0569 | 0.0091 | 0.0125 | 0.0150 | 0.0122 | 0.96 |
| Se a | 0.3324 | 0.9782 | 0.7188 | 0.0080 | 0.0097 | 0.0187 | 0.0121 | 0.96 |
| Se a | 0.0760 | 0.7512 | 0.3851 | 0.0078 | 0.0131 | 0.0139 | 0.0116 | 0.91 |

| T (K) | Mean U of O | Mean U of Mg | Mean U of Cu | Mean U of Se |
| --- | --- | --- | --- | --- |
| 0 | 0.0042 | 0.0029 | 0.0021 | 0.0018 |
| 100 | 0.0077 | 0.0050 | 0.0050 | 0.0044 |
| 200 | 0.0131 | 0.0081 | 0.0093 | 0.0081 |
| 300 | 0.0188 | 0.0115 | 0.0137 | 0.0120 |
| 400 | 0.0246 | 0.0151 | 0.0181 | 0.0159 |
| 600 | 0.0365 | 0.0223 | 0.0271 | 0.0237 |
| 900 | 0.0544 | 0.0332 | 0.0405 | 0.0355 |

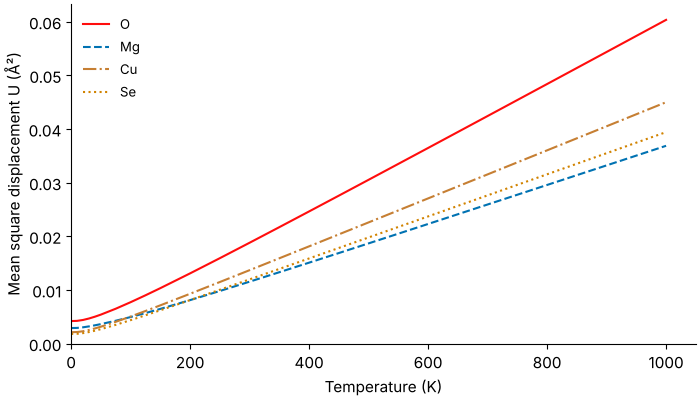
The harmonic mean square displacement along one direction in S817, averaged over directions and over each element's atoms. What remains at 0 K is zero-point motion.

#### The strongest X-ray line, worked through

For 1 −1 0, d = 3.7936 Å, so 2θ = 23.43° and sin θ/λ = 0.1318 per Å. Each element's sum is over its atoms in the calculated cell of 14, and holds their phases and thermal factors.

| Element | f (electrons) | Sum, real part | Imaginary part |
| --- | --- | --- | --- |
| O | 6.77 | −0.561 | 1.520 |
| Mg | 9.82 | 0.915 | −0.354 |
| Cu | 26.01 | 0.348 | 1.347 |
| Se | 30.02 | −0.851 | 2.613 |

Adding f times each sum gives |F| = 120.8 electrons. The line's strength is |F|² times the number of equivalent reflections, 2, times the Lorentz and polarisation factor (1 + cos²2θ)/(sin²θ·cos θ) = 45.6. Neutrons have the same form without the factor 1 + cos²2θ.

#### Lines

From 2θ = 3.1° to 70°, 169 distinct reflections reach 1% of the strongest for X-rays or for neutrons. These are the 150 strongest. Reflections that overlap are listed apart.

| h k l | d (Å) | 2θ (°) | Equivalents | X-ray F (electrons) | X-ray strength (strongest = 100) | Neutron F (fm) | Neutron strength (strongest = 100) |
| --- | --- | --- | --- | --- | --- | --- | --- |
| 0 0 1 | 6.3175 | 14.01 | 2 | 36.7 | 26.6 | 13.5 | 34.1 |
| 0 1 0 | 5.8249 | 15.20 | 2 | 45.9 | 35.3 | 19.8 | 62.3 |
| 0 1 1 | 5.5088 | 16.08 | 2 | 33.5 | 16.8 | 14.4 | 29.5 |
| 1 0 0 | 5.0218 | 17.65 | 2 | 31.3 | 12.1 | 15.2 | 27.6 |
| 1 0 1 | 4.6947 | 18.89 | 2 | 28.4 | 8.7 | 16.1 | 27.1 |
| 1 1 1 | 4.3474 | 20.41 | 2 | 39.1 | 14.0 | 10.9 | 10.6 |
| 1 1 0 | 3.8134 | 23.31 | 2 | 26.4 | 4.8 | 2.5 | 0.4 |
| 1 −1 0 | 3.7936 | 23.43 | 2 | 120.8 | 100.0 | 38.2 | 100.0 |
| 0 1 −1 | 3.6249 | 24.54 | 2 | 41.7 | 10.8 | 13.0 | 10.5 |
| 1 0 −1 | 3.4494 | 25.81 | 2 | 54.8 | 16.8 | 22.9 | 29.9 |
| 0 1 2 | 3.3993 | 26.19 | 2 | 95.2 | 49.1 | 34.7 | 66.4 |
| 1 1 2 | 3.3871 | 26.29 | 2 | 51.7 | 14.3 | 15.3 | 12.9 |
| −1 1 1 | 3.2915 | 27.07 | 2 | 37.6 | 7.1 | 18.8 | 18.4 |
| 1 −1 1 | 3.2144 | 27.73 | 2 | 30.1 | 4.3 | 11.9 | 7.1 |
| 0 2 1 | 3.1655 | 28.17 | 2 | 76.0 | 26.8 | 30.7 | 45.4 |
| 0 0 2 | 3.1588 | 28.23 | 2 | 26.7 | 3.3 | 17.5 | 14.7 |
| 1 0 2 | 3.1434 | 28.37 | 2 | 99.7 | 45.5 | 31.8 | 48.1 |
| 0 2 0 | 2.9124 | 30.67 | 2 | 23.5 | 2.1 | 9.3 | 3.5 |
| 1 2 1 | 2.8941 | 30.87 | 2 | 99.1 | 37.5 | 24.5 | 24.3 |
| 1 2 2 | 2.7517 | 32.51 | 2 | 44.3 | 6.7 | 5.6 | 1.1 |
| 1 1 −1 | 2.7243 | 32.85 | 2 | 71.2 | 16.9 | 24.5 | 21.6 |
| 2 0 1 | 2.6262 | 34.11 | 2 | 51.6 | 8.2 | 11.4 | 4.4 |
| 2 1 1 | 2.5635 | 34.97 | 2 | 95.3 | 26.4 | 29.8 | 28.5 |
| 1 2 0 | 2.5252 | 35.52 | 2 | 63.5 | 11.3 | 19.1 | 11.4 |
| 1 −2 0 | 2.5137 | 35.69 | 2 | 55.0 | 8.4 | 19.9 | 12.2 |
| 2 0 0 | 2.5109 | 35.73 | 2 | 51.0 | 7.2 | 9.6 | 2.9 |
| −1 2 1 | 2.5039 | 35.83 | 2 | 70.7 | 13.8 | 32.2 | 31.9 |
| −1 1 2 | 2.4601 | 36.49 | 2 | 58.8 | 9.2 | 17.0 | 8.6 |
| 2 1 2 | 2.4464 | 36.71 | 2 | 16.0 | 0.7 | 10.0 | 2.9 |
| 1 1 3 | 2.4145 | 37.21 | 2 | 49.2 | 6.2 | 13.8 | 5.4 |
| 0 1 −2 | 2.4053 | 37.36 | 2 | 42.7 | 4.6 | 15.0 | 6.4 |
| 1 −1 2 | 2.3960 | 37.51 | 2 | 32.6 | 2.6 | 9.7 | 2.7 |
| 1 0 −2 | 2.3666 | 37.99 | 2 | 77.4 | 14.5 | 31.2 | 26.9 |
| 2 0 2 | 2.3473 | 38.31 | 2 | 54.4 | 7.1 | 6.7 | 1.2 |
| 0 2 −1 | 2.3181 | 38.82 | 2 | 43.0 | 4.3 | 9.9 | 2.6 |
| 2 1 0 | 2.3102 | 38.95 | 2 | 42.3 | 4.1 | 6.7 | 1.2 |
| 2 −1 0 | 2.3014 | 39.11 | 2 | 35.3 | 2.8 | 18.9 | 9.4 |
| 0 1 3 | 2.2927 | 39.26 | 2 | 22.5 | 1.1 | 14.5 | 5.5 |
| 1 2 3 | 2.2654 | 39.76 | 2 | 48.1 | 5.1 | 9.5 | 2.3 |
| 2 −1 1 | 2.2544 | 39.96 | 2 | 24.4 | 1.3 | 13.0 | 4.3 |
| 1 −2 1 | 2.1972 | 41.05 | 2 | 53.9 | 5.9 | 16.5 | 6.5 |
| 1 0 3 | 2.1972 | 41.05 | 2 | 51.9 | 5.5 | 21.7 | 11.3 |
| −1 2 2 | 2.1777 | 41.43 | 2 | 42.3 | 3.6 | 11.4 | 3.1 |
| 2 2 2 | 2.1737 | 41.51 | 2 | 18.3 | 0.7 | 27.4 | 17.7 |
| 0 2 3 | 2.1620 | 41.74 | 2 | 37.3 | 2.7 | 3.3 | 0.3 |
| 2 2 1 | 2.1403 | 42.19 | 2 | 16.3 | 0.5 | 11.3 | 2.9 |
| 2 0 −1 | 2.1207 | 42.60 | 2 | 37.6 | 2.7 | 11.4 | 2.9 |
| 0 0 3 | 2.1058 | 42.91 | 2 | 83.8 | 13.0 | 38.7 | 33.2 |
| 0 3 1 | 2.1055 | 42.92 | 2 | 35.4 | 2.3 | 12.7 | 3.6 |
| −2 1 1 | 2.0808 | 43.45 | 2 | 36.1 | 2.3 | 8.4 | 1.5 |
| 2 1 3 | 2.0756 | 43.57 | 2 | 3.3 | 0.0 | 17.9 | 6.9 |
| 1 3 2 | 2.0588 | 43.94 | 2 | 19.2 | 0.6 | 14.8 | 4.7 |
| 0 3 2 | 2.0584 | 43.95 | 2 | 62.6 | 6.9 | 37.6 | 30.1 |
| 1 3 1 | 2.0210 | 44.81 | 2 | 45.8 | 3.5 | 17.3 | 6.2 |
| 1 1 −2 | 1.9968 | 45.38 | 2 | 73.3 | 8.8 | 22.9 | 10.5 |
| 2 −1 2 | 1.9809 | 45.77 | 2 | 71.1 | 8.1 | 37.3 | 27.5 |
| 2 2 3 | 1.9799 | 45.79 | 2 | 60.1 | 5.8 | 14.9 | 4.4 |
| 0 3 0 | 1.9416 | 46.75 | 2 | 36.6 | 2.0 | 10.3 | 2.0 |
| 2 0 3 | 1.9313 | 47.01 | 2 | 22.5 | 0.8 | 34.8 | 23.0 |
| 2 1 −1 | 1.9151 | 47.44 | 2 | 48.5 | 3.5 | 47.2 | 41.5 |
| 2 2 0 | 1.9067 | 47.66 | 2 | 59.1 | 5.1 | 25.5 | 12.0 |
| 1 3 3 | 1.8996 | 47.85 | 2 | 54.9 | 4.4 | 24.7 | 11.2 |
| 2 −2 0 | 1.8968 | 47.92 | 2 | 56.3 | 4.6 | 25.8 | 12.2 |
| −1 3 1 | 1.8710 | 48.62 | 2 | 88.9 | 11.0 | 37.4 | 25.1 |
| −1 1 3 | 1.8625 | 48.86 | 2 | 80.4 | 8.9 | 32.3 | 18.5 |
| 0 3 3 | 1.8363 | 49.61 | 2 | 66.8 | 6.0 | 20.6 | 7.4 |
| 1 −1 3 | 1.8206 | 50.06 | 2 | 75.2 | 7.4 | 32.6 | 18.1 |
| 1 3 0 | 1.8142 | 50.25 | 2 | 5.8 | 0.0 | 17.0 | 4.9 |
| 0 2 −2 | 1.8124 | 50.30 | 2 | 86.6 | 9.7 | 35.4 | 21.2 |
| 1 −3 0 | 1.8078 | 50.44 | 2 | 28.7 | 1.1 | 24.3 | 9.9 |
| 1 1 4 | 1.8077 | 50.44 | 2 | 54.3 | 3.8 | 22.7 | 8.7 |
| 1 2 4 | 1.8026 | 50.60 | 2 | 40.3 | 2.1 | 5.1 | 0.4 |
| 2 3 2 | 1.7814 | 51.24 | 2 | 73.5 | 6.7 | 37.2 | 22.6 |
| −1 3 2 | 1.7805 | 51.27 | 2 | 37.3 | 1.7 | 28.4 | 13.2 |
| 0 1 −3 | 1.7686 | 51.64 | 2 | 18.6 | 0.4 | 12.0 | 2.3 |
| −2 1 2 | 1.7589 | 51.94 | 2 | 70.2 | 5.9 | 37.6 | 22.7 |
| 3 0 1 | 1.7570 | 52.01 | 2 | 57.3 | 3.9 | 18.7 | 5.6 |
| 3 1 2 | 1.7506 | 52.21 | 2 | 39.7 | 1.9 | 22.5 | 8.1 |
| 3 1 1 | 1.7388 | 52.59 | 2 | 15.4 | 0.3 | 14.7 | 3.4 |
| 2 0 −2 | 1.7247 | 53.06 | 2 | 48.2 | 2.7 | 27.3 | 11.5 |
| 2 3 3 | 1.7226 | 53.13 | 2 | 37.8 | 1.6 | 21.3 | 7.0 |
| 3 0 2 | 1.7123 | 53.47 | 2 | 22.2 | 0.6 | 13.4 | 2.7 |
| 0 2 4 | 1.6996 | 53.90 | 2 | 54.7 | 3.3 | 22.5 | 7.6 |
| 2 1 4 | 1.6970 | 53.99 | 2 | 80.9 | 7.2 | 29.7 | 13.3 |
| 2 2 4 | 1.6936 | 54.11 | 2 | 60.9 | 4.1 | 37.8 | 21.5 |
| 0 3 −1 | 1.6783 | 54.64 | 2 | 50.8 | 2.8 | 12.0 | 2.1 |
| 2 −1 3 | 1.6597 | 55.31 | 2 | 31.8 | 1.1 | 12.2 | 2.2 |
| 1 0 4 | 1.6593 | 55.32 | 2 | 32.5 | 1.1 | 16.6 | 4.0 |
| 3 2 2 | 1.6429 | 55.92 | 2 | 80.1 | 6.5 | 34.0 | 16.4 |
| 3 1 3 | 1.6395 | 56.05 | 2 | 55.3 | 3.1 | 25.1 | 8.9 |
| 2 2 −1 | 1.6181 | 56.86 | 2 | 33.8 | 1.1 | 18.2 | 4.6 |
| 1 2 −2 | 1.6179 | 56.86 | 2 | 40.5 | 1.6 | 15.8 | 3.5 |
| 3 1 0 | 1.6111 | 57.13 | 2 | 69.8 | 4.7 | 32.4 | 14.5 |
| 2 −2 2 | 1.6072 | 57.28 | 2 | 65.1 | 4.1 | 33.8 | 15.7 |
| 3 −1 0 | 1.6066 | 57.30 | 2 | 51.7 | 2.6 | 9.2 | 1.2 |
| 3 2 3 | 1.5919 | 57.88 | 2 | 54.2 | 2.8 | 26.3 | 9.3 |
| −1 3 3 | 1.5905 | 57.94 | 2 | 30.3 | 0.9 | 17.1 | 3.9 |
| 3 2 1 | 1.5881 | 58.03 | 2 | 28.8 | 0.8 | 15.6 | 3.3 |
| 1 4 2 | 1.5837 | 58.21 | 2 | 69.8 | 4.5 | 32.4 | 14.0 |
| 0 4 2 | 1.5828 | 58.25 | 2 | 26.4 | 0.6 | 25.8 | 8.9 |
| 0 0 4 | 1.5794 | 58.38 | 2 | 36.1 | 1.2 | 29.0 | 11.2 |
| 2 0 4 | 1.5717 | 58.69 | 2 | 29.3 | 0.8 | 13.0 | 2.2 |
| 0 3 4 | 1.5670 | 58.89 | 2 | 61.4 | 3.4 | 28.7 | 10.8 |
| 2 1 −2 | 1.5654 | 58.95 | 2 | 73.4 | 4.9 | 29.4 | 11.3 |
| 3 0 3 | 1.5649 | 58.98 | 2 | 48.8 | 2.1 | 30.2 | 11.9 |
| 2 3 4 | 1.5637 | 59.03 | 2 | 29.1 | 0.8 | 29.8 | 11.6 |
| 0 4 1 | 1.5611 | 59.13 | 2 | 60.1 | 3.2 | 22.4 | 6.5 |
| 3 −1 2 | 1.5527 | 59.49 | 2 | 63.9 | 3.6 | 28.9 | 10.8 |
| 1 1 −3 | 1.5486 | 59.66 | 2 | 22.3 | 0.4 | 13.7 | 2.4 |
| 2 3 0 | 1.5399 | 60.03 | 2 | 51.7 | 2.3 | 34.8 | 15.4 |
| 2 −3 0 | 1.5321 | 60.37 | 2 | 52.3 | 2.3 | 24.7 | 7.7 |
| 1 4 1 | 1.5264 | 60.62 | 2 | 50.5 | 2.2 | 30.3 | 11.5 |
| 3 0 −1 | 1.5076 | 61.45 | 2 | 28.5 | 0.7 | 16.6 | 3.4 |
| −1 1 4 | 1.4722 | 63.10 | 2 | 22.0 | 0.4 | 18.2 | 3.9 |
| −1 2 4 | 1.4682 | 63.29 | 2 | 34.3 | 0.9 | 22.1 | 5.8 |
| −2 1 3 | 1.4655 | 63.42 | 2 | 9.7 | 0.1 | 14.2 | 2.4 |
| 3 2 0 | 1.4546 | 63.95 | 2 | 28.3 | 0.6 | 19.4 | 4.4 |
| 0 2 −3 | 1.4542 | 63.97 | 2 | 22.6 | 0.4 | 19.1 | 4.3 |
| 3 3 2 | 1.4530 | 64.03 | 2 | 42.3 | 1.3 | 14.3 | 2.4 |
| 3 3 3 | 1.4491 | 64.22 | 2 | 55.7 | 2.3 | 32.1 | 11.9 |
| 3 −2 0 | 1.4480 | 64.28 | 2 | 43.2 | 1.4 | 14.4 | 2.4 |
| 2 −3 1 | 1.4477 | 64.29 | 2 | 66.4 | 3.3 | 43.3 | 21.6 |
| 2 4 2 | 1.4470 | 64.33 | 2 | 47.0 | 1.6 | 25.0 | 7.2 |
| 2 4 3 | 1.4466 | 64.35 | 2 | 58.3 | 2.5 | 20.8 | 5.0 |
| 1 −1 4 | 1.4444 | 64.46 | 2 | 57.2 | 2.4 | 36.9 | 15.7 |
| 3 1 −1 | 1.4287 | 65.25 | 2 | 44.5 | 1.4 | 22.9 | 5.9 |
| −2 2 3 | 1.4286 | 65.26 | 2 | 83.7 | 5.1 | 45.9 | 23.8 |
| 1 1 5 | 1.4277 | 65.30 | 2 | 40.8 | 1.2 | 16.7 | 3.2 |
| 2 2 5 | 1.4252 | 65.43 | 2 | 40.0 | 1.1 | 30.7 | 10.6 |
| 1 −3 2 | 1.4185 | 65.78 | 2 | 56.6 | 2.3 | 22.5 | 5.7 |
| 1 4 0 | 1.4006 | 66.73 | 2 | 32.5 | 0.7 | 18.6 | 3.8 |
| 1 3 5 | 1.4004 | 66.74 | 2 | 47.0 | 1.5 | 34.2 | 12.8 |
| 1 −4 0 | 1.3966 | 66.95 | 2 | 30.0 | 0.6 | 20.4 | 4.5 |
| 0 1 −4 | 1.3912 | 67.24 | 2 | 74.8 | 3.8 | 51.2 | 28.4 |
| −3 2 1 | 1.3910 | 67.25 | 2 | 18.4 | 0.2 | 13.4 | 1.9 |
| 2 −2 3 | 1.3909 | 67.26 | 2 | 66.1 | 2.9 | 31.7 | 10.9 |
| 1 0 −4 | 1.3896 | 67.33 | 2 | 40.6 | 1.1 | 14.1 | 2.2 |
| 3 3 1 | 1.3851 | 67.58 | 2 | 53.3 | 1.9 | 18.2 | 3.6 |
| −1 3 4 | 1.3797 | 67.88 | 2 | 34.1 | 0.8 | 20.6 | 4.5 |
| 3 0 4 | 1.3792 | 67.91 | 2 | 78.1 | 4.0 | 27.9 | 8.3 |
| 0 4 4 | 1.3772 | 68.02 | 2 | 37.2 | 0.9 | 25.4 | 6.9 |
| 2 4 1 | 1.3770 | 68.03 | 2 | 69.9 | 3.2 | 43.3 | 20.0 |
| 2 4 4 | 1.3758 | 68.09 | 2 | 45.6 | 1.4 | 24.7 | 6.5 |
| 0 2 5 | 1.3755 | 68.11 | 2 | 26.3 | 0.5 | 23.1 | 5.7 |
| 3 3 4 | 1.3751 | 68.14 | 2 | 42.3 | 1.2 | 19.1 | 3.9 |
| 2 3 5 | 1.3722 | 68.30 | 2 | 81.2 | 4.3 | 42.4 | 19.0 |
| −1 4 3 | 1.3643 | 68.75 | 2 | 62.1 | 2.5 | 31.9 | 10.7 |
| 3 −2 2 | 1.3515 | 69.49 | 2 | 5.9 | 0.0 | 18.1 | 3.4 |
| 0 1 5 | 1.3509 | 69.53 | 2 | 57.9 | 2.1 | 22.3 | 5.1 |
| 2 3 −1 | 1.3482 | 69.69 | 2 | 79.6 | 4.0 | 33.5 | 11.6 |

### Limits

As a test, six supercells were drawn from the harmonic phonons' own distribution of displacements, with zero-point motion. This is the rms force that the harmonic constants miss in them, as a share of the whole, at the first of 100, 300 and 600 K where it passes 40%. The test's supercell is smaller than the phonons', and has harmonic constants of its own. A large share need not shift an element's mean frequency much.

| T (K) | All atoms of S817 | O | Mg | Cu | Se |
| --- | --- | --- | --- | --- | --- |
| 600 | 44% | 47% | 48% | 35% | 41% |

Texture, absorption, anomalous scattering and diffuse scattering are left out. The neutron pattern is the nuclei's alone, with no magnetic lines. With the force constants interpolated between the supercell's own wave vectors, S817 has imaginary modes down to 0.29i THz, which are left out of any sum that meets them. At q = (0, 1/2, 0) in the conventional cell's reciprocal axes, interpolation gives 0.29i THz, and a supercell that holds that wave vector gives 0.33i THz. So the structure may distort when cold, and values that hang on the lowest modes are unsure. In S817 44% of the rms force at 600 K isn't harmonic, so its values at that temperature and above are rough. No separate long-range electric term is added to the phonons, so the splitting of longitudinal from transverse optical modes is missing at Γ and rough near it.

## Optical properties of MgCu2Se3O8 in polymorph S817

It is one ordered structure, in space group P1.

#### Set-up

The cell has 14 atoms, and these vectors in Å, which fix the axes x, y and z and all fractional coordinates: a₁ = (5.3269, 0.0067, -0.0417); a₂ = (0.9479, 6.2992, 0.0001); a₃ = (2.4844, 2.7251, 6.2725). The ground state is that of r²SCAN+rVV10 in VASP, at 600 eV on a 5×4×4 mesh, with 106 valence electrons. A Hubbard U − J of 4.1 eV on the d shell of Cu is added, as calculated in VASP for this composition, chosen within the range tried to match HSE06's moment, and the structure is kept as it was relaxed, without a U and with the relaxation's own spins. The spins are in the lowest collinear order that was found for a cell of 14 atoms, with opposed sublattices.

```
       N       E                     dE             d eps       ncg     rms          rms(c)
DAV:   1     0.214506940911E+04    0.21451E+04   -0.59235E+04 15400   0.262E+03
DAV:   2     0.257257915034E+03   -0.18878E+04   -0.17748E+04 17532   0.112E+03
DAV:   3    -0.128523565472E+03   -0.38578E+03   -0.35983E+03 21082   0.562E+02
DAV:   4    -0.165950365934E+03   -0.37427E+02   -0.36445E+02 21752   0.189E+02
DAV:   5    -0.167770920104E+03   -0.18206E+01   -0.17823E+01 20576   0.372E+01
DAV:   6    -0.167922835673E+03   -0.15192E+00   -0.14969E+00 21472   0.121E+01    0.228E+01
DAV:   7    -0.127911951429E+03    0.40011E+02   -0.26999E+01 19600   0.156E+02    0.134E+01
DAV:   8    -0.125077121639E+03    0.28348E+01   -0.14690E+01 20592   0.390E+01    0.679E+00
DAV:   9    -0.125241860228E+03   -0.16474E+00   -0.21449E+00 21528   0.292E+01    0.555E+00
DAV:  10    -0.125363835871E+03   -0.12198E+00   -0.60278E-01 22024   0.338E+01    0.166E+00
DAV:  11    -0.125398622486E+03   -0.34787E-01   -0.20407E-01 20592   0.921E+00    0.637E-01
DAV:  12    -0.125401648106E+03   -0.30256E-02   -0.27129E-02 20976   0.816E+00    0.330E-01
DAV:  13    -0.125403838424E+03   -0.21903E-02   -0.83711E-03 21312   0.268E+00    0.206E-01
DAV:  14    -0.125404169787E+03   -0.33136E-03   -0.26724E-03 19864   0.281E+00    0.113E-01
DAV:  15    -0.125404421491E+03   -0.25170E-03   -0.95463E-04 20080   0.534E-01    0.519E-02
DAV:  16    -0.125404461842E+03   -0.40352E-04   -0.21543E-04 21768   0.298E-01    0.374E-02
DAV:  17    -0.125404447241E+03    0.14601E-04   -0.16343E-04 20176   0.681E-01    0.164E-02
DAV:  18    -0.125404464636E+03   -0.17395E-04   -0.40563E-05 13824   0.110E-01    0.110E-02
DAV:  19    -0.125404476689E+03   -0.12053E-04   -0.89358E-06  9568   0.133E-01    0.638E-03
DAV:  20    -0.125404481118E+03   -0.44292E-05   -0.72062E-06  9256   0.683E-02    0.409E-03
DAV:  21    -0.125404481193E+03   -0.75095E-07   -0.26385E-06  8104   0.616E-02
   1 F= -.12540448E+03 E0= -.12540448E+03  d E =-.709095E-37  mag=    -0.0000
```

Its density was then held while many empty bands were found on other meshes. ε₂ is the sum of the squared dipoles of all the vertical transitions at each energy, integrated by tetrahedra, and ε₁ follows from it by the Kramers–Kronig relation. This treats electrons and holes as independent, so it has no excitons, no local fields and no transitions that need a phonon. These are the optical run's main settings.

```
ENCUT = 600
NBANDS = 128
ISMEAR = -5
SIGMA = 0.03
ISPIN = 2
LDAU = True
LDAUL = -1 -1 2 -1
LDAUU = 0.0 0.0 4.1 0.0
METAGGA = R2SCAN
LUSE_VDW = True
BPARAM = 11.95
CPARAM = 0.0093
ICHARG = 11
LOPTICS = True
OMEGAMAX = 120
NEDOS = 12001
CSHIFT = 1e-06
```

#### Convergence

On the 4×4×4 mesh VASP's real part begins with the static tensor:

```
  frequency dependent      REAL DIELECTRIC FUNCTION (independent particle, no local field effects) density-density
     E(ev)        X           Y           Z          XY          YZ          ZX
    0.000000    4.162895    3.689093    4.148731    0.291466   -0.103197    0.023183
```

On the 6×5×5 mesh VASP's real part begins with the static tensor:

```
  frequency dependent      REAL DIELECTRIC FUNCTION (independent particle, no local field effects) density-density
     E(ev)        X           Y           Z          XY          YZ          ZX
    0.000000    4.170298    3.690037    4.148429    0.292633   -0.102642    0.024585
```

| Mesh | Distinct points | Bands | Complete to (eV) | Least direct gap (eV) | ε₁(0) along x | Along y | Along z | Mean |
| --- | --- | --- | --- | --- | --- | --- | --- | --- |
| 4×4×4 | 36 | 128 | 27.15 | 2.108 | 4.163 | 3.689 | 4.149 | 4.000 |
| 6×5×5 | 76 | 128 | 27.02 | 2.108 | 4.170 | 3.690 | 4.148 | 4.003 |

A run is complete up to its top band's lowest level, measured from the valence top. VASP rounds the number of bands up to suit its processors, so two meshes can have unlike numbers. The finer mesh is the one used from here on. As a check, the static limit was also summed directly from the dipoles at the mesh's points, as ε = 1 + (8π e²/V) Σ w r²/ΔE, where r² is the squared dipole as a mean over x, y and z, with e² = 14.400 eV Å, V = 210.98 Å³ and w each point's weight with its spins. That gives 4.005, against 4.003 from VASP. Up to 25 eV, where both runs are complete, this sum is 3.952 on the coarser mesh and 3.952 on the finer. The table shows how this sum and the oscillator strengths build up with the transitions' energy.

| Up to (eV) | ε₁(0) so far | Electrons' worth of strength |
| --- | --- | --- |
| 3 | 1.452 | 0.37 |
| 4 | 1.591 | 0.63 |
| 5 | 1.775 | 1.22 |
| 6 | 2.076 | 2.62 |
| 7 | 2.410 | 4.79 |
| 8 | 2.657 | 6.89 |
| 9 | 2.864 | 9.18 |
| 10 | 3.034 | 11.52 |
| 12 | 3.328 | 16.95 |
| 14 | 3.528 | 22.07 |
| 16 | 3.662 | 26.67 |
| 18 | 3.772 | 31.49 |
| 20 | 3.853 | 35.92 |
| 22 | 3.905 | 39.43 |
| 24 | 3.939 | 42.19 |
| 26 | 3.963 | 44.47 |
| 28 | 3.981 | 46.48 |
| 30 | 3.993 | 47.99 |
| all | 4.005 | 51.03 |

A complete set of bands would give about the cell's 106 electrons, so 55 are missing, all in transitions above 27.02 eV. One electron's strength at the energy ΔE adds (4π e² ħ²/mV)/ΔE² = 6.54 eV²/ΔE² to the static permittivity. So the permittivity here is too low, by at most 55 × 6.54/27.02² = 0.49, and by less as far as those transitions lie higher.

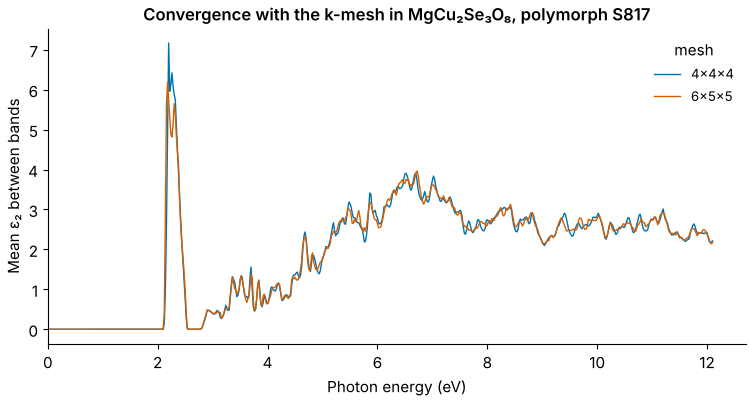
The mean ε₂ of transitions between bands on each k-mesh, as calculated, with no shift and no further smoothing.

#### The gap

The band edges were sought on the finer mesh and in a further run at the held density, at Γ and at the points where the band edges lay without a U. These are VASP's levels in eV round the gap, where the edges and the least direct gap lie.

```
 spin component 2
 k-point    11 :       0.0000    0.4000    0.0000
  band No.  band energies     occupation
     52       0.8560      1.00000
     53       2.1437      1.00000
     54       4.2889      0.00000
     55       5.5105      0.00000
 spin component 1
 k-point     2 :       0.0000    0.0000   -0.5000
  band No.  band energies     occupation
     52       1.0318      1.00000
     53       1.4561      1.00000
     54       3.8128      0.00000
     55       5.7089      0.00000
 spin component 2
 k-point     1 :       0.0000    0.0000    0.0000
  band No.  band energies     occupation
     52       0.9275      1.00000
     53       2.1364      1.00000
     54       4.2441      0.00000
     55       5.7084      0.00000
```

So r²SCAN+rVV10+U has the valence top at (0, 0.4, 0), spin 2 and the conduction bottom at (0, 0, -0.5), spin 1, and its gap is 3.8128 − 2.1437 = 1.669 eV. The least direct gap is 2.108 eV, at Γ, spin 2.

A semilocal functional tends to make gaps too narrow, so the levels were calculated again in the hybrid HSE06, with no U. A gap needs fewer k-points than a spectrum does. It was run at 500 eV on a 3×3×2 mesh, with the points where the band edges lay without a U added at no weight where the mesh lacks them. r²SCAN+U was run first with the same settings and no rVV10, to give the starting orbitals and a gap to compare with.

```
 spin component 1
 k-point     1 :       0.0000    0.0000    0.0000
  band No.  band energies     occupation
     52       1.1123      1.00000
     53       1.3899      1.00000
     54       3.9176      0.00000
     55       5.7944      0.00000
 k-point     2 :       0.3333    0.0000    0.0000
  band No.  band energies     occupation
     52       0.9673      1.00000
     53       1.6618      1.00000
     54       4.0146      0.00000
     55       5.7157      0.00000
 k-point     3 :       0.0000    0.3333    0.0000
  band No.  band energies     occupation
     52       1.0423      1.00000
     53       1.4446      1.00000
     54       3.9648      0.00000
     55       5.5989      0.00000
 k-point     4 :       0.3333    0.3333    0.0000
  band No.  band energies     occupation
     52       0.8319      1.00000
     53       1.7263      1.00000
     54       3.9938      0.00000
     55       5.6890      0.00000
 k-point     5 :      -0.3333    0.3333    0.0000
  band No.  band energies     occupation
     52       0.8667      1.00000
     53       1.7306      1.00000
     54       3.9272      0.00000
     55       5.5830      0.00000
 k-point     6 :       0.0000    0.0000    0.5000
  band No.  band energies     occupation
     52       1.0475      1.00000
     53       1.4694      1.00000
     54       3.8208      0.00000
     55       5.7457      0.00000
 k-point     7 :       0.3333    0.0000    0.5000
  band No.  band energies     occupation
     52       0.9235      1.00000
     53       1.6711      1.00000
     54       3.9931      0.00000
     55       5.6186      0.00000
 k-point     8 :       0.0000    0.3333    0.5000
  band No.  band energies     occupation
     52       1.0145      1.00000
     53       1.4292      1.00000
     54       3.8771      0.00000
     55       5.4749      0.00000
 k-point     9 :       0.3333    0.3333    0.5000
  band No.  band energies     occupation
     52       0.8536      1.00000
     53       1.6860      1.00000
     54       3.9593      0.00000
     55       5.4022      0.00000
 k-point    10 :      -0.3333    0.3333    0.5000
  band No.  band energies     occupation
     52       0.9092      1.00000
     53       1.6876      1.00000
     54       3.8788      0.00000
     55       5.4283      0.00000
 spin component 2
 k-point     1 :       0.0000    0.0000    0.0000
  band No.  band energies     occupation
     52       0.9430      1.00000
     53       2.1514      1.00000
     54       4.2486      0.00000
     55       5.7466      0.00000
 k-point     2 :       0.3333    0.0000    0.0000
  band No.  band energies     occupation
     52       0.9145      1.00000
     53       1.9150      1.00000
     54       4.2221      0.00000
     55       5.7294      0.00000
 k-point     3 :       0.0000    0.3333    0.0000
  band No.  band energies     occupation
     52       0.8800      1.00000
     53       2.1559      1.00000
     54       4.2837      0.00000
     55       5.5819      0.00000
 k-point     4 :       0.3333    0.3333    0.0000
  band No.  band energies     occupation
     52       0.8682      1.00000
     53       1.9394      1.00000
     54       4.2626      0.00000
     55       5.6871      0.00000
 k-point     5 :      -0.3333    0.3333    0.0000
  band No.  band energies     occupation
     52       0.8280      1.00000
     53       1.9493      1.00000
     54       4.2322      0.00000
     55       5.5977      0.00000
 k-point     6 :       0.0000    0.0000    0.5000
  band No.  band energies     occupation
     52       0.9504      1.00000
     53       2.1202      1.00000
     54       4.2717      0.00000
     55       5.6827      0.00000
 k-point     7 :       0.3333    0.0000    0.5000
  band No.  band energies     occupation
     52       0.9183      1.00000
     53       1.8975      1.00000
     54       4.2703      0.00000
     55       5.5974      0.00000
 k-point     8 :       0.0000    0.3333    0.5000
  band No.  band energies     occupation
     52       0.9231      1.00000
     53       2.0573      1.00000
     54       4.2670      0.00000
     55       5.4316      0.00000
 k-point     9 :       0.3333    0.3333    0.5000
  band No.  band energies     occupation
     52       0.8842      1.00000
     53       1.9121      1.00000
     54       4.2464      0.00000
     55       5.3708      0.00000
 k-point    10 :      -0.3333    0.3333    0.5000
  band No.  band energies     occupation
     52       0.8565      1.00000
     53       1.9820      1.00000
     54       4.2181      0.00000
     55       5.3943      0.00000
```

Its gap is 3.8208 − 2.1559 = 1.665 eV, and its least direct gap among these few points 2.097 eV. The hybrid then took these settings and cycles.

```
ENCUT = 500
NBANDS = 64
ISPIN = 2
GGA = PE
LHFCALC = True
HFSCREEN = 0.20787
PRECFOCK = Fast
```

```
       N       E                     dE             d eps       ncg     rms          rms(c)
DAV:   1    -0.923676941679E+02   -0.92368E+02   -0.16439E+00  4512   0.345E+01    0.108E+00
DAV:   2    -0.923727261433E+02   -0.50320E-02   -0.18177E-01  4704   0.156E+01    0.649E-01
DAV:   3    -0.923697208806E+02    0.30053E-02   -0.43446E-02  4632   0.836E+00    0.416E-01
DAV:   4    -0.923703846800E+02   -0.66380E-03   -0.79189E-03  4184   0.157E+00    0.365E-01
DAV:   5    -0.923694777371E+02    0.90694E-03   -0.29443E-03  3664   0.267E+00    0.251E-01
DAV:   6    -0.923690731075E+02    0.40463E-03   -0.88151E-04  2104   0.126E+00    0.172E-01
DAV:   7    -0.923690411303E+02    0.31977E-04   -0.18544E-03  3088   0.381E-01    0.119E-01
DAV:   8    -0.923689805281E+02    0.60602E-04   -0.13903E-04  1728   0.585E-01
   1 F= -.92368981E+02 E0= -.92368981E+02  d E =-.172322E-72  mag=     0.0000
```

These are its levels at every point that was run.

```
 spin component 1
 k-point     1 :       0.0000    0.0000    0.0000
  band No.  band energies     occupation
     52       0.5304      1.00000
     53       0.8393      1.00000
     54       4.2108      0.00000
     55       6.2283      0.00000
 k-point     2 :       0.3333    0.0000    0.0000
  band No.  band energies     occupation
     52       0.3383      1.00000
     53       1.1198      1.00000
     54       4.3089      0.00000
     55       6.1421      0.00000
 k-point     3 :       0.0000    0.3333    0.0000
  band No.  band energies     occupation
     52       0.4387      1.00000
     53       0.8998      1.00000
     54       4.2598      0.00000
     55       6.0254      0.00000
 k-point     4 :       0.3333    0.3333    0.0000
  band No.  band energies     occupation
     52       0.1967      1.00000
     53       1.1879      1.00000
     54       4.2864      0.00000
     55       6.1087      0.00000
 k-point     5 :      -0.3333    0.3333    0.0000
  band No.  band energies     occupation
     52       0.2420      1.00000
     53       1.1951      1.00000
     54       4.2168      0.00000
     55       6.0029      0.00000
 k-point     6 :       0.0000    0.0000    0.5000
  band No.  band energies     occupation
     52       0.4496      1.00000
     53       0.9124      1.00000
     54       4.0991      0.00000
     55       6.1693      0.00000
 k-point     7 :       0.3333    0.0000    0.5000
  band No.  band energies     occupation
     52       0.2815      1.00000
     53       1.1297      1.00000
     54       4.2796      0.00000
     55       6.0335      0.00000
 k-point     8 :       0.0000    0.3333    0.5000
  band No.  band energies     occupation
     52       0.4082      1.00000
     53       0.8843      1.00000
     54       4.1582      0.00000
     55       5.8828      0.00000
 k-point     9 :       0.3333    0.3333    0.5000
  band No.  band energies     occupation
     52       0.2216      1.00000
     53       1.1472      1.00000
     54       4.2451      0.00000
     55       5.8105      0.00000
 k-point    10 :      -0.3333    0.3333    0.5000
  band No.  band energies     occupation
     52       0.2760      1.00000
     53       1.1504      1.00000
     54       4.1586      0.00000
     55       5.8470      0.00000
 spin component 2
 k-point     1 :       0.0000    0.0000    0.0000
  band No.  band energies     occupation
     52       0.2847      1.00000
     53       1.6600      1.00000
     54       4.5576      0.00000
     55       6.1894      0.00000
 k-point     2 :       0.3333    0.0000    0.0000
  band No.  band energies     occupation
     52       0.2657      1.00000
     53       1.3960      1.00000
     54       4.5165      0.00000
     55       6.1656      0.00000
 k-point     3 :       0.0000    0.3333    0.0000
  band No.  band energies     occupation
     52       0.2464      1.00000
     53       1.6639      1.00000
     54       4.5950      0.00000
     55       6.0155      0.00000
 k-point     4 :       0.3333    0.3333    0.0000
  band No.  band energies     occupation
     52       0.2079      1.00000
     53       1.4215      1.00000
     54       4.5616      0.00000
     55       6.1095      0.00000
 k-point     5 :      -0.3333    0.3333    0.0000
  band No.  band energies     occupation
     52       0.1902      1.00000
     53       1.4335      1.00000
     54       4.5297      0.00000
     55       6.0238      0.00000
 k-point     6 :       0.0000    0.0000    0.5000
  band No.  band energies     occupation
     52       0.3116      1.00000
     53       1.6265      1.00000
     54       4.5844      0.00000
     55       6.1179      0.00000
 k-point     7 :       0.3333    0.0000    0.5000
  band No.  band energies     occupation
     52       0.2708      1.00000
     53       1.3760      1.00000
     54       4.5655      0.00000
     55       6.0187      0.00000
 k-point     8 :       0.0000    0.3333    0.5000
  band No.  band energies     occupation
     52       0.2829      1.00000
     53       1.5626      1.00000
     54       4.5765      0.00000
     55       5.8458      0.00000
 k-point     9 :       0.3333    0.3333    0.5000
  band No.  band energies     occupation
     52       0.2318      1.00000
     53       1.3948      1.00000
     54       4.5421      0.00000
     55       5.7790      0.00000
 k-point    10 :      -0.3333    0.3333    0.5000
  band No.  band energies     occupation
     52       0.2251      1.00000
     53       1.4689      1.00000
     54       4.5162      0.00000
     55       5.8094      0.00000
```

The valence top lies at (0, 0.333, 0) in spin 2 and the conduction bottom at (0, 0, 0.5) in spin 1, so the gap is 4.0991 − 1.6639 = 2.435 eV. Among these points the least direct gap is 2.898 eV, at Γ. At the same settings the hybrid thus changes the gap by +0.770 eV. Those settings, with no rVV10, a lower cutoff and fewer points, take the gap from r²SCAN+rVV10+U's 1.669 to 1.665 eV, which no error bar here covers. Against the gap of the spectrum's own bands, HSE06's lies 2.4352 − 1.6691 = 0.7661 eV higher. Moving all their empty levels up by that puts their least direct gap at 2.108 + 0.766 = 2.87 eV.

These are the gaps within each spin, from the levels of those two runs.

| Spin | r²SCAN+U (eV) | HSE06 (eV) | Change |
| --- | --- | --- | --- |
| 1 | 2.090 | 2.904 | +0.814 |
| 2 | 2.062 | 2.852 | +0.790 |

For an error bar both were run again on a 2×2×2 mesh. First r²SCAN+U, then HSE06:

```
 spin component 2
 k-point     3 :       0.0000    0.5000    0.0000
  band No.  band energies     occupation
     52       0.8710      1.00000
     53       2.1588      1.00000
     54       4.2997      0.00000
     55       5.5541      0.00000
 spin component 1
 k-point     5 :       0.0000    0.0000    0.5000
  band No.  band energies     occupation
     52       1.0483      1.00000
     53       1.4721      1.00000
     54       3.8227      0.00000
     55       5.7468      0.00000
```

```
 spin component 2
 k-point     3 :       0.0000    0.5000    0.0000
  band No.  band energies     occupation
     52       0.2519      1.00000
     53       1.6615      1.00000
     54       4.6169      0.00000
     55       5.9924      0.00000
 spin component 1
 k-point     5 :       0.0000    0.0000    0.5000
  band No.  band energies     occupation
     52       0.4458      1.00000
     53       0.9134      1.00000
     54       4.1021      0.00000
     55       6.1722      0.00000
```

Here the gaps are 3.8227 − 2.1588 = 1.664 eV and 4.1021 − 1.6615 = 2.441 eV, so the hybrid's change is +0.777 eV. HSE06's gaps on the two meshes differ by |2.4352 − 2.4406| = 0.0054 eV.

Heavy atoms' orbitals make up part of the band edges, so r²SCAN+U was also run with spinors and spin–orbit coupling, self-consistently on a 3×2×2 mesh with the points where the band edges lay without a U added, and with the spins along z. These are the edges without the coupling, and then with it, where each level holds one electron.

```
 spin component 2
 k-point     3 :       0.0000    0.5000    0.0000
  band No.  band energies     occupation
     52       0.8685      1.00000
     53       2.1585      1.00000
     54       4.2990      0.00000
     55       5.5541      0.00000
 spin component 1
 k-point     5 :       0.0000    0.0000    0.5000
  band No.  band energies     occupation
     52       1.0477      1.00000
     53       1.4695      1.00000
     54       3.8213      0.00000
     55       5.7458      0.00000
```

```
 k-point     4 :       0.0000    0.5000    0.0000
  band No.  band energies     occupation
    103       0.8702      1.00000
    104       1.0333      1.00000
    105       1.4648      1.00000
    106       2.1596      1.00000
    107       3.9784      0.00000
    108       4.2997      0.00000
    109       5.5505      0.00000
    110       5.5650      0.00000
 k-point     7 :       0.0000    0.0000    0.5000
  band No.  band energies     occupation
    103       0.9496      1.00000
    104       1.0509      1.00000
    105       1.4707      1.00000
    106       2.1213      1.00000
    107       3.8202      0.00000
    108       4.2729      0.00000
    109       5.6736      0.00000
    110       5.7364      0.00000
```

The gap goes from 3.8213 − 2.1585 = 1.663 eV to 3.8202 − 2.1596 = 1.661 eV, a change of -0.002 eV. Added to HSE06's gap, that gives 2.43 eV. The spectrum below leaves the coupling out.

#### Which transitions are allowed

A transition's oscillator strength along an axis is f = ΔE |r|² / (ħ²/2m), with r the dipole between its two states, read from VASP's file WAVEDER. It is added up over degenerate levels, for one spin. ħ²/2m is 3.810 eV Å². Here and below, physical constants are CODATA's. V1 is the highest filled band and C1 the lowest empty one. Here a transition counts as allowed if f reaches 0.05 along some axis, as forbidden if it stays under 0.001, and as weak in between. These are the lowest at the points of the further run, among those from at most the 11 highest filled bands to at most the 7 lowest empty ones, with r²SCAN+rVV10+U's own energies.

At Γ:

| ΔE (eV) | Spin | From | To | r² along x, y, z (Å²) | f along x | f along y | f along z | Kind |
| --- | --- | --- | --- | --- | --- | --- | --- | --- |
| 2.108 | 2 | V1 (O p 43%, Se p 34% and Cu d 13%) | C1 (Cu d 74% and O p 19%) | 1.4185, 0.0928, 0.0638 | 0.7847 | 0.0513 | 0.0353 | allowed |
| 2.534 | 1 | V1 (O p 41%, Se p 27% and Cu d 19%) | C1 (Cu d 64%, O p 20% and Se p 12%) | 0.0291, 0.0015, 0.7564 | 0.0194 | 0.0010 | 0.5031 | allowed |
| 2.814 | 1 | V2 (O p 68% and Cu d 23%) | C1 (Cu d 64%, O p 20% and Se p 12%) | 0.3453, 0.0951, 0.0435 | 0.2551 | 0.0703 | 0.0321 | allowed |
| 3.059 | 1 | V3 (O p 84%) | C1 (Cu d 64%, O p 20% and Se p 12%) | 0.0550, 0.0574, 0.0292 | 0.0442 | 0.0461 | 0.0235 | weak |
| 3.212 | 1 | V4 (O p 76% and Cu d 14%) | C1 (Cu d 64%, O p 20% and Se p 12%) | 0.0303, 0.0406, 0.0079 | 0.0256 | 0.0342 | 0.0067 | weak |
| 3.317 | 2 | V2 (O p 82%) | C1 (Cu d 74% and O p 19%) | 0.0755, 0.0108, 0.0071 | 0.0657 | 0.0094 | 0.0062 | allowed |
| 3.455 | 1 | V5 (O p 86%) | C1 (Cu d 64%, O p 20% and Se p 12%) | 0.0122, 0.0089, 0.0045 | 0.0111 | 0.0081 | 0.0041 | weak |
| 3.503 | 2 | V3 (O p 80% and Cu d 13%) | C1 (Cu d 74% and O p 19%) | 0.0016, 0.0030, 0.0420 | 0.0015 | 0.0027 | 0.0386 | weak |
| 3.572 | 2 | V1 (O p 43%, Se p 34% and Cu d 13%) | C2 (Se p 38% and O p 28%) | 0.0035, 0.0067, 0.0575 | 0.0033 | 0.0063 | 0.0539 | allowed |
| 3.636 | 1 | V6 (O p 76% and Cu d 11%) | C1 (Cu d 64%, O p 20% and Se p 12%) | 0.0704, 0.0510, 0.0019 | 0.0672 | 0.0487 | 0.0018 | allowed |
| 3.703 | 2 | V4 (O p 76% and Cu d 15%) | C1 (Cu d 74% and O p 19%) | 0.0035, 0.0247, 0.0146 | 0.0034 | 0.0240 | 0.0142 | weak |
| 3.745 | 2 | V1 (O p 43%, Se p 34% and Cu d 13%) | C3 (O p 34%, Se p 31% and Se d 11%) | 0.0333, 0.0001, 0.0192 | 0.0328 | 0.0001 | 0.0189 | weak |

At (0, 0, -0.5):

| ΔE (eV) | Spin | From | To | r² along x, y, z (Å²) | f along x | f along y | f along z | Kind |
| --- | --- | --- | --- | --- | --- | --- | --- | --- |
| 2.162 | 2 | V1 (O p 44%, Se p 35% and Cu d 12%) | C1 (Cu d 74% and O p 19%) | 1.3528, 0.0837, 0.0083 | 0.7678 | 0.0475 | 0.0047 | allowed |
| 2.357 | 1 | V1 (O p 47%, Se p 22% and Cu d 19%) | C1 (Cu d 64%, O p 19% and Se p 12%) | 0.0862, 0.0051, 1.0182 | 0.0533 | 0.0032 | 0.6298 | allowed |
| 2.781 | 1 | V2 (O p 67% and Cu d 25%) | C1 (Cu d 64%, O p 19% and Se p 12%) | 0.2750, 0.0802, 0.0583 | 0.2008 | 0.0585 | 0.0425 | allowed |
| 2.891 | 1 | V3 (O p 81%) | C1 (Cu d 64%, O p 19% and Se p 12%) | 0.0008, 0.0238, 0.0281 | 0.0006 | 0.0181 | 0.0213 | weak |
| 3.216 | 1 | V4 (O p 75% and Cu d 17%) | C1 (Cu d 64%, O p 19% and Se p 12%) | 0.0704, 0.0702, 0.0001 | 0.0594 | 0.0593 | 0.0000 | allowed |
| 3.292 | 1 | V5 (O p 86%) | C1 (Cu d 64%, O p 19% and Se p 12%) | 0.0152, 0.0157, 0.0075 | 0.0131 | 0.0136 | 0.0065 | weak |
| 3.333 | 2 | V2 (O p 79%) | C1 (Cu d 74% and O p 19%) | 0.0266, 0.0185, 0.0005 | 0.0233 | 0.0162 | 0.0004 | weak |
| 3.441 | 1 | V6 (O p 80%) | C1 (Cu d 64%, O p 19% and Se p 12%) | 0.0460, 0.0059, 0.0125 | 0.0416 | 0.0053 | 0.0113 | weak |
| 3.542 | 2 | V1 (O p 44%, Se p 35% and Cu d 12%) | C2 (Se p 39%, O p 29% and O s 10%) | 0.0011, 0.0003, 0.0163 | 0.0010 | 0.0003 | 0.0151 | weak |
| 3.582 | 2 | V3 (O p 86% and Cu d 11%) | C1 (Cu d 74% and O p 19%) | 0.0004, 0.0067, 0.0005 | 0.0003 | 0.0063 | 0.0005 | weak |
| 3.706 | 1 | V7 (O p 75% and Cu d 18%) | C1 (Cu d 64%, O p 19% and Se p 12%) | 0.0104, 0.0278, 0.0127 | 0.0101 | 0.0271 | 0.0124 | weak |
| 3.713 | 2 | V4 (O p 83%) | C1 (Cu d 74% and O p 19%) | 0.0001, 0.0001, 0.0136 | 0.0001 | 0.0001 | 0.0133 | weak |

The lowest transition, at Γ, goes from O p 43%, Se p 34% and Cu d 13% to Cu d 74% and O p 19%. It is allowed, with f = 0.785 along x.

#### The spectrum

These are rows of VASP's imaginary part, every 0.1 eV and then every 0.5, on the 6×5×5 mesh, from just under the gap, before any shift.

```
  frequency dependent IMAGINARY DIELECTRIC FUNCTION (independent particle, no local field effects) density-density
     E(ev)      X         Y         Z        XY        YZ        ZX
    1.900000    0.000000    0.000000    0.000000    0.000000    0.000000    0.000000
    2.000000    0.000000    0.000000    0.000000    0.000000    0.000000    0.000000
    2.100000    0.000000    0.000000    0.000000    0.000000    0.000000    0.000000
    2.200000    9.833385    1.294033    5.943755    1.036437    0.934813    0.848793
    2.300000    3.771018    1.459262   11.799829    0.721028    0.975466   -0.198828
    2.400000    1.352573    0.836654    7.227824    0.269543    0.297706   -0.925441
    2.500000    0.235348    0.053432    2.643232    0.001493    0.250899   -0.456104
    2.600000    0.000000    0.000000    0.000000    0.000000    0.000000    0.000000
    2.700000    0.000000    0.000000    0.000000    0.000000    0.000000    0.000000
    2.800000    0.042633    0.011665    0.011994    0.021748    0.008290    0.018408
    2.900000    0.764422    0.157111    0.588850    0.280141    0.038336    0.310421
    3.000000    0.533483    0.202743    0.491385    0.214098   -0.062401    0.029251
    3.100000    0.518875    0.400002    0.385757    0.292981   -0.097271   -0.060877
    3.200000    0.359050    0.323926    0.397635    0.239356   -0.068648    0.012828
    3.300000    0.447557    0.419342    0.746816    0.336280   -0.056992    0.080829
    3.400000    0.843576    0.663101    1.561171    0.579843   -0.289752   -0.282698
    3.500000    0.932109    0.659704    2.083412    0.516380   -0.441475   -0.055670
    3.600000    0.596065    0.544208    1.046810    0.418923   -0.351091   -0.306052
    3.700000    0.754887    0.931959    2.319317    0.397133   -0.677420    0.058452
    3.800000    0.580508    0.684773    0.992188    0.378541   -0.129818   -0.115458
    3.900000    0.590749    0.444006    0.618220    0.284879   -0.075339   -0.102510
    4.000000    0.616000    0.438043    0.903544    0.251971   -0.099655   -0.087284
    4.100000    0.772082    0.861001    1.471271    0.498356   -0.324155   -0.238592
    4.200000    0.982422    0.911568    1.537318    0.606488   -0.231665   -0.124183
    4.300000    0.693966    0.727992    1.115687    0.349761   -0.314918    0.000032
    4.400000    0.857529    0.714041    0.851597    0.432176   -0.101753    0.110536
    4.500000    1.303702    1.130533    1.557744    0.580694   -0.005084    0.293304
    4.600000    1.929258    1.304242    1.272229    0.650571    0.179194    0.341547
    4.700000    3.086714    2.048241    1.905837    0.829002    0.145195    0.298510
    4.800000    2.011826    2.188112    1.429327    0.648568   -0.215036   -0.046055
    4.900000    1.470275    1.537804    1.404202    0.256982   -0.040198    0.213274
    5.000000    1.646921    1.717059    1.848704    0.413862   -0.181699    0.154363
    5.100000    2.285323    2.165854    1.584970    0.787312    0.132573    0.278214
    5.200000    2.773828    2.421597    2.162442    0.777448    0.035493    0.325308
    5.300000    2.934126    2.585761    2.549559    0.435071   -0.389943   -0.070138
    5.400000    3.034285    2.651123    2.408211    0.423522   -0.078358    0.072312
    5.500000    3.277404    2.769288    2.964390    0.302270   -0.320038   -0.081886
    5.600000    2.839209    2.521760    2.679866    0.242851    0.135167    0.529916
    5.700000    2.869771    2.244151    2.595893    0.202090    0.006505    0.062933
    5.800000    3.058928    2.441669    2.131220    0.012970    0.019580    0.094633
    5.900000    3.711574    2.660928    2.713903   -0.043719   -0.268160    0.170832
    6.000000    2.879278    2.521250    2.493140   -0.148657   -0.562047   -0.057093
    6.100000    3.215784    2.750218    2.387676   -0.085613   -0.619974    0.138690
    6.200000    3.649587    3.366665    2.803414   -0.061349   -0.681744    0.252859
    6.300000    4.164968    3.446820    2.872198   -0.369849   -0.602245    0.298724
    6.400000    3.924147    3.960769    3.082660   -0.567466   -0.792983    0.291410
    6.500000    3.507077    4.198705    3.231494   -0.387861   -0.776423    0.327207
    6.600000    3.285584    4.401032    2.872527   -0.569119   -0.933039    0.407255
    6.700000    3.572018    5.009672    3.190231   -0.571192   -1.228782    0.527402
    6.800000    3.028792    4.156654    2.717128   -0.202007   -0.896571    0.350295
    6.900000    3.524151    3.908545    2.517116    0.346981   -0.554064    0.116113
    7.000000    3.787648    4.410309    2.648212    0.568805   -0.595537   -0.079938
    7.100000    3.723192    3.815820    2.489247    0.282084   -0.399559   -0.124553
    7.200000    3.454303    3.721864    2.892345    0.222967   -0.420399   -0.240218
    7.300000    3.422741    3.350474    3.199184    0.205137   -0.629577    0.063877
    7.400000    3.209589    3.253406    2.703935    0.213904   -0.672627    0.126540
    7.500000    3.475559    3.007693    2.420767    0.323365   -0.334083    0.080513
    7.600000    2.958356    2.643815    2.057522    0.028585   -0.244435    0.079235
    7.700000    2.974090    2.432295    2.051029    0.196698   -0.153399   -0.042470
    7.800000    2.897956    2.475809    2.194472    0.290967   -0.172644   -0.131002
    7.900000    3.154783    2.701153    2.247171    0.232302   -0.184888   -0.267697
    8.000000    2.933699    2.744589    2.108392    0.059138   -0.248520   -0.008390
    8.100000    3.182681    2.853365    2.240355    0.263465   -0.239237   -0.044170
    8.200000    2.912365    2.915865    2.831362    0.288556   -0.067953   -0.027184
    8.300000    2.689036    2.747514    3.067795    0.336342    0.007212   -0.190033
    8.400000    2.667642    2.793630    3.687980    0.224428   -0.113007   -0.499170
    8.500000    2.600177    2.717385    2.433487    0.203677   -0.082477   -0.199346
    8.600000    2.674483    3.004767    2.398459    0.382240   -0.115224   -0.203422
    8.700000    2.469684    3.168536    2.812505    0.446863   -0.323148   -0.252951
    8.800000    2.822088    3.500320    2.428930    0.379805   -0.269208   -0.019519
    8.900000    2.613247    3.003622    2.050527    0.270928    0.038601   -0.077972
    9.000000    2.261516    2.293168    1.930205    0.321079   -0.051145   -0.031305
    9.100000    2.459780    2.247697    1.920990    0.339237   -0.048416    0.108962
    9.200000    2.559302    2.284385    1.991227    0.098602    0.149855    0.271911
    9.300000    2.842804    2.617901    2.494867   -0.030922    0.328141    0.278531
    9.400000    2.779790    2.508777    2.563207    0.117157    0.110660    0.324608
    9.500000    2.827830    2.415505    2.178751    0.254963    0.041221    0.148076
    9.600000    2.707522    2.705832    2.136959    0.097386    0.146484    0.208180
    9.700000    2.726213    3.374145    2.263834    0.016202    0.300741    0.285937
    9.800000    2.404241    3.112112    2.014283    0.111688    0.293935    0.194142
    9.900000    2.367122    3.696408    2.137670    0.074475    0.538094    0.085638
   10.000000    2.701975    3.581254    2.062619   -0.118640    0.475591    0.042612
   10.100000    2.471923    3.186640    1.932980   -0.048252    0.320698    0.061602
   10.200000    2.610316    2.849093    1.946705    0.035790    0.243355   -0.030892
   10.300000    2.691479    2.669357    2.018811    0.101402    0.200513   -0.022360
   10.400000    2.798762    2.690903    2.070379    0.004143    0.136325    0.047848
   10.500000    2.869740    2.626513    2.321748   -0.055970   -0.029221   -0.131060
   10.600000    2.896954    2.843482    2.212710   -0.076682   -0.109197   -0.057770
   10.700000    2.658450    2.613228    2.074810   -0.170817   -0.243425   -0.048266
   10.800000    3.095342    2.832040    2.470021   -0.228892   -0.010636   -0.231885
   10.900000    2.864002    2.569827    2.269704   -0.006034   -0.084979   -0.231568
   11.000000    3.136842    2.564735    2.486110   -0.124767    0.078479   -0.265324
   11.100000    2.905567    2.405119    2.492570   -0.073444    0.150373   -0.362398
   11.200000    3.046135    2.667878    2.990890    0.051044    0.195080   -0.504813
   11.300000    2.577018    2.471699    2.359899    0.130585    0.165701   -0.340367
   11.400000    2.699298    2.267807    2.232271    0.121014    0.121098   -0.374227
   11.500000    2.619988    1.982837    2.293533    0.106118    0.209714   -0.404468
   11.600000    2.496919    2.098453    2.079393    0.268068    0.056983   -0.250566
   11.700000    2.747021    2.283466    2.285755    0.240980    0.161145   -0.110161
   11.800000    2.888804    2.162286    2.190481    0.205207    0.145440   -0.095259
   11.900000    2.897155    2.166096    2.129360    0.189678    0.185858   -0.344421
   12.000000    2.797456    2.193957    2.114964    0.210779    0.113723   -0.206617
   12.100000    2.447122    2.114158    1.975692    0.077093   -0.090009   -0.025424
   12.500000    2.235307    2.106278    2.136768   -0.031471    0.100570   -0.035652
   13.000000    2.060633    1.973099    2.033954   -0.070824    0.025843    0.058336
   13.500000    1.852829    1.806901    1.844971    0.114342   -0.086680    0.000882
   14.000000    1.621753    1.595027    2.438719    0.138959   -0.184559    0.063072
   14.500000    1.372202    1.404366    1.720926    0.013132    0.076174   -0.032035
   15.000000    1.526944    1.477398    1.797431    0.098446   -0.026537    0.030261
   15.500000    1.506976    1.672346    1.657145    0.026216   -0.040942    0.010554
   16.000000    1.502893    1.544915    1.499554    0.051048    0.036653    0.087164
   16.500000    1.440630    1.583884    1.264658   -0.018471   -0.001071   -0.025592
   17.000000    1.590284    1.881689    1.378172   -0.054319   -0.042211    0.047827
   17.500000    1.234849    1.559891    1.245229   -0.085691   -0.056396    0.015172
   18.000000    1.297531    1.440537    1.414694   -0.049876   -0.022106    0.010704
   18.500000    1.287562    1.328906    1.217237   -0.078540    0.043016    0.013275
   19.000000    1.240172    1.152893    1.213111   -0.023489    0.065126   -0.014754
   19.500000    1.094339    1.120893    1.104115   -0.043943    0.017627   -0.001685
   20.000000    1.066564    1.043447    1.108073   -0.041997    0.017770   -0.013523
   20.500000    0.913469    0.905637    0.924596   -0.063610    0.021522   -0.000560
   21.000000    0.826125    0.822480    0.880855   -0.001246    0.025616   -0.012659
   21.500000    0.780257    0.743577    0.836563   -0.030481   -0.001015    0.007574
   22.000000    0.779448    0.702004    0.811057   -0.019795   -0.002808    0.003782
   22.500000    0.630194    0.604360    0.712228   -0.009535   -0.010199   -0.008613
   23.000000    0.609453    0.563494    0.660423    0.003417   -0.027266   -0.008643
   23.500000    0.546220    0.563561    0.649699   -0.006138   -0.013300    0.000205
   24.000000    0.495840    0.507003    0.600572   -0.002470   -0.001897   -0.001897
```

Every transition under 30 eV was moved up by the 0.766 eV that brings the gap to HSE06's, with its dipole kept, and ε₁ was found again. That takes the mean static permittivity from 4.00 to 3.66, with principal values from 3.30 to 3.93.

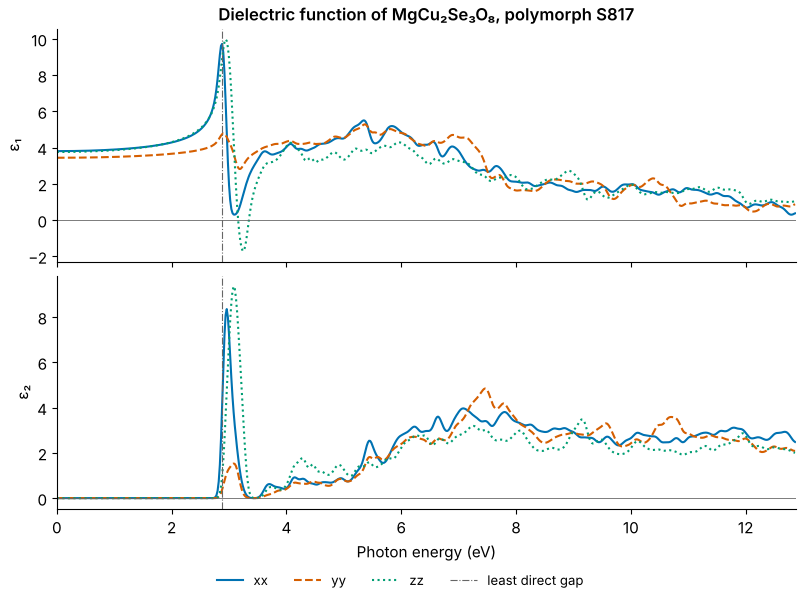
The real (top) and imaginary (bottom) diagonal parts of the dielectric tensor from independent transitions in r²SCAN+rVV10+U, moved up by 0.77 eV to HSE06's gap, smoothed by 0.05 eV.

The table gives the tensor that results, in the axes above, each value as a mean over 0.02 eV. The complex index is n + ik = √ε, the absorption coefficient is α = 4πk/λ, and the reflectance face on is |(√ε − 1)/(√ε + 1)|². In the table n, k and α are those of the mean of the tensor's diagonal, and R is the mean over its three principal polarisations.

| Energy (eV) | ε₁ xx | ε₁ yy | ε₁ zz | ε₁ xy | ε₁ xz | ε₁ yz | ε₂ xx | ε₂ yy | ε₂ zz | ε₂ xy | ε₂ xz | ε₂ yz | n | k | α (1/µm) | R (%) |
| --- | --- | --- | --- | --- | --- | --- | --- | --- | --- | --- | --- | --- | --- | --- | --- | --- |
| 0.0 | 3.80 | 3.44 | 3.75 | 0.24 | 0.02 | -0.10 | 0.00 | 0.00 | 0.00 | 0.00 | 0.00 | 0.00 | 1.914 | 0.000 | 0.00 | 9.8 |
| 0.5 | 3.82 | 3.45 | 3.78 | 0.24 | 0.02 | -0.10 | 0.00 | 0.00 | 0.00 | 0.00 | 0.00 | 0.00 | 1.919 | 0.000 | 0.00 | 9.9 |
| 1.0 | 3.89 | 3.48 | 3.85 | 0.26 | 0.02 | -0.09 | 0.00 | 0.00 | 0.00 | 0.00 | 0.00 | 0.00 | 1.934 | 0.000 | 0.00 | 10.1 |
| 1.5 | 4.02 | 3.55 | 4.00 | 0.28 | 0.02 | -0.09 | 0.00 | 0.00 | 0.00 | 0.00 | 0.00 | 0.00 | 1.964 | 0.000 | 0.00 | 10.6 |
| 1.9 | 4.21 | 3.63 | 4.22 | 0.31 | 0.02 | -0.09 | 0.00 | 0.00 | 0.00 | 0.00 | 0.00 | 0.00 | 2.005 | 0.000 | 0.00 | 11.2 |
| 2.0 | 4.28 | 3.66 | 4.30 | 0.32 | 0.03 | -0.08 | 0.00 | 0.00 | 0.00 | 0.00 | 0.00 | 0.00 | 2.019 | 0.000 | 0.00 | 11.4 |
| 2.1 | 4.36 | 3.69 | 4.39 | 0.34 | 0.03 | -0.08 | 0.00 | 0.00 | 0.00 | 0.00 | 0.00 | 0.00 | 2.036 | 0.000 | 0.00 | 11.6 |
| 2.2 | 4.46 | 3.72 | 4.50 | 0.35 | 0.03 | -0.08 | 0.00 | 0.00 | 0.00 | 0.00 | 0.00 | 0.00 | 2.056 | 0.000 | 0.00 | 11.9 |
| 2.3 | 4.59 | 3.76 | 4.64 | 0.37 | 0.03 | -0.07 | 0.00 | 0.00 | 0.00 | 0.00 | 0.00 | 0.00 | 2.081 | 0.000 | 0.00 | 12.3 |
| 2.4 | 4.75 | 3.81 | 4.81 | 0.40 | 0.03 | -0.06 | 0.00 | 0.00 | 0.00 | 0.00 | 0.00 | 0.00 | 2.112 | 0.000 | 0.00 | 12.7 |
| 2.5 | 4.98 | 3.87 | 5.05 | 0.44 | 0.04 | -0.05 | 0.00 | 0.00 | 0.00 | 0.00 | 0.00 | 0.00 | 2.153 | 0.000 | 0.00 | 13.3 |
| 2.6 | 5.32 | 3.96 | 5.37 | 0.49 | 0.05 | -0.02 | 0.00 | 0.00 | 0.00 | 0.00 | 0.00 | 0.00 | 2.210 | 0.000 | 0.00 | 14.1 |
| 2.7 | 5.90 | 4.08 | 5.87 | 0.58 | 0.07 | 0.01 | 0.00 | 0.00 | 0.00 | 0.00 | 0.00 | 0.00 | 2.299 | 0.000 | 0.00 | 15.3 |
| 2.8 | 7.23 | 4.30 | 6.79 | 0.77 | 0.15 | 0.10 | 0.00 | 0.00 | 0.00 | 0.00 | 0.00 | 0.00 | 2.471 | 0.000 | 0.00 | 17.6 |
| 2.9 | 14.52 | 5.18 | 9.82 | 1.77 | 0.66 | 0.43 | 5.70 | 0.39 | 0.22 | 0.93 | 0.66 | 0.06 | 3.155 | 0.333 | 9.78 | 25.8 |
| 3.0 | 0.04 | 4.24 | 9.31 | 0.06 | -0.82 | -0.02 | 6.95 | 1.32 | 6.75 | 0.79 | 0.54 | 0.87 | 2.375 | 1.054 | 32.05 | 27.0 |
| 3.1 | 0.31 | 3.60 | 2.06 | -0.10 | -0.87 | -0.82 | 3.14 | 1.92 | 9.96 | 0.81 | -0.52 | 0.30 | 1.922 | 1.304 | 40.97 | 24.6 |
| 3.2 | 0.85 | 2.67 | -1.60 | -0.26 | 0.15 | -0.36 | 0.77 | 0.34 | 5.68 | 0.09 | -0.82 | 0.44 | 1.223 | 0.926 | 30.02 | 16.7 |
| 3.3 | 2.04 | 3.33 | -1.51 | 0.06 | 0.53 | -0.63 | 0.03 | 0.01 | 0.36 | 0.00 | -0.06 | 0.03 | 1.135 | 0.058 | 1.93 | 31.1 |
| 3.4 | 2.83 | 3.62 | 1.28 | 0.20 | 0.22 | -0.43 | 0.00 | 0.00 | 0.00 | 0.00 | 0.00 | 0.00 | 1.604 | 0.000 | 0.00 | 5.6 |
| 3.5 | 3.32 | 3.81 | 2.23 | 0.31 | 0.18 | -0.38 | 0.00 | 0.00 | 0.00 | 0.00 | 0.00 | 0.00 | 1.766 | 0.000 | 0.00 | 7.6 |
| 3.6 | 3.92 | 4.02 | 2.99 | 0.51 | 0.26 | -0.35 | 0.31 | 0.08 | 0.10 | 0.15 | 0.13 | 0.05 | 1.909 | 0.043 | 1.58 | 9.7 |
| 3.7 | 3.61 | 4.08 | 3.15 | 0.35 | -0.07 | -0.45 | 0.69 | 0.16 | 0.53 | 0.25 | 0.23 | 0.01 | 1.905 | 0.121 | 4.55 | 9.8 |
| 3.8 | 3.62 | 4.22 | 3.25 | 0.39 | -0.10 | -0.45 | 0.47 | 0.25 | 0.45 | 0.21 | -0.04 | -0.10 | 1.926 | 0.102 | 3.92 | 10.0 |
| 3.9 | 3.69 | 4.13 | 3.53 | 0.34 | 0.04 | -0.38 | 0.55 | 0.38 | 0.33 | 0.34 | -0.01 | -0.08 | 1.947 | 0.108 | 4.27 | 10.4 |
| 4.0 | 4.01 | 4.33 | 4.10 | 0.47 | -0.01 | -0.45 | 0.44 | 0.45 | 0.61 | 0.34 | 0.06 | -0.04 | 2.040 | 0.123 | 4.97 | 11.8 |
| 4.1 | 4.44 | 4.48 | 4.47 | 0.60 | -0.29 | -0.65 | 0.97 | 0.69 | 1.36 | 0.60 | -0.08 | -0.32 | 2.126 | 0.237 | 9.85 | 13.4 |
| 4.2 | 3.86 | 4.19 | 3.78 | 0.18 | 0.22 | -0.40 | 0.71 | 0.63 | 1.42 | 0.50 | -0.16 | -0.25 | 1.999 | 0.230 | 9.79 | 11.7 |
| 4.3 | 3.86 | 4.19 | 3.21 | 0.16 | 0.00 | -0.29 | 0.99 | 0.66 | 2.12 | 0.50 | 0.00 | -0.55 | 1.964 | 0.320 | 13.95 | 12.1 |
| 4.4 | 3.91 | 4.33 | 3.56 | 0.11 | 0.11 | -0.21 | 0.60 | 0.62 | 0.97 | 0.41 | -0.33 | -0.32 | 1.992 | 0.183 | 8.15 | 11.4 |
| 4.5 | 3.87 | 4.02 | 2.38 | 0.11 | 0.02 | 0.21 | 0.58 | 0.70 | 1.40 | 0.37 | 0.06 | -0.44 | 1.865 | 0.240 | 10.93 | 10.3 |
| 4.6 | 4.23 | 4.15 | 3.39 | 0.13 | 0.12 | -0.05 | 0.85 | 0.86 | 1.84 | 0.50 | -0.07 | -0.34 | 2.003 | 0.296 | 13.81 | 12.4 |
| 4.7 | 4.27 | 4.36 | 3.48 | 0.15 | 0.14 | -0.08 | 0.78 | 0.60 | 1.22 | 0.31 | -0.11 | -0.10 | 2.021 | 0.214 | 10.19 | 12.0 |
| 4.8 | 4.42 | 4.62 | 3.84 | 0.30 | 0.10 | -0.23 | 0.66 | 0.54 | 1.09 | 0.31 | -0.09 | -0.20 | 2.081 | 0.184 | 8.93 | 12.7 |
| 4.9 | 4.57 | 4.58 | 3.60 | 0.25 | 0.29 | -0.06 | 0.83 | 0.82 | 1.51 | 0.52 | -0.21 | -0.26 | 2.077 | 0.254 | 12.59 | 13.1 |
| 5.0 | 4.34 | 4.42 | 3.14 | -0.03 | 0.34 | -0.06 | 0.86 | 0.80 | 1.25 | 0.53 | -0.08 | -0.20 | 2.006 | 0.241 | 12.24 | 12.0 |
| 5.1 | 4.82 | 4.73 | 3.51 | 0.14 | 0.35 | 0.04 | 0.76 | 0.75 | 0.99 | 0.37 | 0.02 | -0.27 | 2.095 | 0.199 | 10.28 | 12.9 |
| 5.2 | 5.27 | 5.09 | 4.20 | 0.25 | 0.40 | 0.10 | 1.21 | 0.96 | 1.25 | 0.56 | 0.18 | -0.16 | 2.219 | 0.257 | 13.55 | 14.9 |
| 5.3 | 5.35 | 5.06 | 3.71 | 0.19 | 0.26 | 0.07 | 1.26 | 1.03 | 1.41 | 0.53 | 0.25 | 0.04 | 2.188 | 0.282 | 15.14 | 14.6 |
| 5.4 | 5.59 | 5.48 | 4.09 | 0.25 | 0.15 | -0.13 | 2.50 | 1.85 | 1.56 | 1.04 | 0.36 | 0.16 | 2.289 | 0.430 | 23.55 | 16.8 |
| 5.5 | 3.94 | 4.61 | 3.47 | -0.42 | 0.01 | -0.25 | 2.19 | 1.52 | 1.30 | 0.47 | 0.19 | 0.26 | 2.043 | 0.408 | 22.77 | 13.6 |
| 5.6 | 4.16 | 4.54 | 3.91 | -0.30 | 0.16 | -0.24 | 1.78 | 2.03 | 1.43 | 0.58 | 0.01 | -0.25 | 2.093 | 0.417 | 23.69 | 14.2 |
| 5.7 | 4.75 | 4.88 | 4.20 | -0.04 | 0.09 | -0.27 | 1.47 | 1.66 | 1.63 | 0.28 | 0.19 | -0.16 | 2.178 | 0.365 | 21.06 | 14.8 |
| 5.8 | 5.26 | 5.13 | 3.93 | 0.13 | 0.14 | -0.03 | 1.99 | 1.94 | 1.84 | 0.61 | 0.17 | -0.10 | 2.227 | 0.432 | 25.40 | 16.0 |
| 5.9 | 5.21 | 4.90 | 4.33 | -0.20 | 0.08 | -0.26 | 2.44 | 2.22 | 1.72 | 0.76 | 0.33 | 0.16 | 2.244 | 0.474 | 28.34 | 16.6 |
| 6.0 | 4.80 | 4.74 | 4.24 | -0.55 | -0.19 | -0.48 | 2.74 | 2.35 | 2.19 | 0.65 | 0.24 | 0.02 | 2.213 | 0.549 | 33.37 | 16.9 |
| 6.1 | 4.65 | 4.73 | 3.97 | -0.44 | -0.01 | -0.19 | 2.87 | 2.69 | 2.63 | 0.50 | -0.03 | -0.33 | 2.198 | 0.620 | 38.34 | 17.3 |
| 6.2 | 4.54 | 4.46 | 4.03 | -0.60 | 0.01 | -0.31 | 3.14 | 2.67 | 2.67 | 0.21 | 0.00 | -0.16 | 2.182 | 0.648 | 40.71 | 17.3 |
| 6.3 | 3.92 | 4.14 | 3.38 | -0.48 | 0.46 | 0.05 | 2.93 | 2.62 | 2.62 | 0.23 | 0.15 | -0.07 | 2.062 | 0.660 | 42.15 | 16.0 |
| 6.4 | 4.28 | 4.19 | 3.46 | -0.39 | -0.13 | -0.28 | 2.93 | 2.67 | 2.86 | 0.30 | 0.43 | 0.17 | 2.104 | 0.670 | 43.48 | 16.8 |
| 6.5 | 4.20 | 4.26 | 2.96 | -0.63 | -0.12 | -0.49 | 2.85 | 2.22 | 2.33 | 0.18 | -0.01 | 0.03 | 2.042 | 0.604 | 39.77 | 15.3 |
| 6.6 | 4.51 | 4.44 | 3.62 | -0.49 | 0.13 | -0.72 | 3.64 | 2.68 | 2.49 | 0.00 | 0.30 | -0.10 | 2.157 | 0.681 | 45.58 | 17.2 |
| 6.7 | 3.31 | 4.22 | 3.13 | -0.53 | -0.16 | -0.75 | 3.25 | 2.56 | 2.63 | -0.21 | 0.02 | -0.30 | 2.011 | 0.700 | 47.53 | 15.9 |
| 6.8 | 3.77 | 4.48 | 3.11 | -0.32 | 0.14 | -0.59 | 2.80 | 2.52 | 2.33 | -0.16 | 0.04 | -0.57 | 2.043 | 0.623 | 42.95 | 15.2 |
| 6.9 | 4.12 | 4.78 | 3.45 | -0.24 | 0.12 | -0.45 | 3.44 | 3.00 | 2.61 | 0.03 | 0.13 | -0.62 | 2.147 | 0.703 | 49.15 | 17.3 |
| 7.0 | 3.88 | 4.53 | 3.27 | -0.49 | 0.07 | -0.33 | 3.79 | 3.27 | 2.72 | -0.13 | 0.21 | -0.54 | 2.117 | 0.770 | 54.64 | 17.8 |
| 7.1 | 3.18 | 4.54 | 3.18 | -0.44 | 0.01 | -0.44 | 3.94 | 3.44 | 2.78 | -0.48 | 0.22 | -0.61 | 2.074 | 0.817 | 58.76 | 17.9 |
| 7.2 | 2.88 | 4.42 | 3.05 | -0.09 | 0.05 | -0.32 | 3.83 | 4.14 | 3.16 | -0.60 | 0.33 | -0.79 | 2.063 | 0.899 | 65.59 | 18.8 |
| 7.3 | 2.83 | 4.03 | 2.57 | 0.00 | 0.02 | -0.29 | 3.66 | 4.34 | 3.21 | -0.37 | 0.33 | -0.84 | 2.003 | 0.932 | 68.95 | 18.7 |
| 7.4 | 2.77 | 3.61 | 2.52 | 0.18 | -0.07 | -0.21 | 3.28 | 4.70 | 2.89 | -0.62 | 0.44 | -1.10 | 1.956 | 0.926 | 69.45 | 18.0 |
| 7.5 | 2.58 | 2.58 | 2.19 | 0.59 | -0.33 | 0.26 | 3.52 | 5.06 | 3.09 | -0.50 | 0.49 | -1.23 | 1.877 | 1.036 | 78.76 | 19.5 |
| 7.6 | 2.94 | 2.28 | 2.11 | 0.80 | -0.50 | 0.53 | 2.98 | 3.93 | 2.56 | -0.02 | 0.28 | -0.76 | 1.793 | 0.880 | 67.80 | 17.1 |
| 7.7 | 2.95 | 2.56 | 2.40 | 0.58 | -0.47 | 0.39 | 3.59 | 3.83 | 2.53 | 0.43 | 0.07 | -0.50 | 1.854 | 0.894 | 69.81 | 17.3 |
| 7.8 | 2.56 | 2.01 | 2.26 | 0.12 | -0.36 | 0.40 | 3.87 | 4.35 | 2.50 | 0.53 | -0.10 | -0.56 | 1.805 | 0.990 | 78.28 | 18.3 |
| 7.9 | 2.10 | 1.76 | 2.53 | 0.04 | -0.26 | 0.31 | 3.50 | 3.76 | 2.61 | 0.23 | -0.13 | -0.44 | 1.740 | 0.946 | 75.74 | 17.4 |
| 8.0 | 2.11 | 1.54 | 2.34 | 0.06 | -0.02 | 0.19 | 3.34 | 3.45 | 2.90 | 0.21 | -0.17 | -0.49 | 1.703 | 0.949 | 76.94 | 17.1 |
| 8.1 | 2.00 | 1.64 | 1.87 | 0.11 | -0.06 | 0.35 | 3.28 | 3.17 | 3.11 | 0.25 | 0.10 | -0.57 | 1.660 | 0.960 | 78.79 | 17.1 |
| 8.2 | 2.11 | 1.55 | 1.64 | 0.10 | -0.16 | 0.62 | 3.17 | 3.05 | 2.50 | 0.29 | 0.11 | -0.56 | 1.608 | 0.904 | 75.11 | 16.1 |
| 8.3 | 1.77 | 1.54 | 1.68 | -0.10 | -0.21 | 0.61 | 3.19 | 2.90 | 2.22 | 0.26 | 0.05 | -0.22 | 1.564 | 0.886 | 74.50 | 15.4 |
| 8.4 | 1.91 | 1.64 | 2.01 | 0.08 | -0.31 | 0.49 | 2.98 | 2.56 | 2.13 | 0.05 | -0.04 | -0.21 | 1.583 | 0.808 | 68.80 | 14.0 |
| 8.5 | 1.96 | 2.00 | 2.24 | 0.11 | -0.24 | 0.39 | 2.91 | 2.41 | 2.04 | 0.24 | -0.04 | -0.12 | 1.624 | 0.756 | 65.11 | 13.1 |
| 8.6 | 2.13 | 2.24 | 2.26 | 0.02 | -0.25 | 0.32 | 3.00 | 2.52 | 2.22 | 0.33 | -0.19 | -0.20 | 1.675 | 0.769 | 67.07 | 13.6 |
| 8.7 | 1.90 | 2.23 | 2.20 | -0.10 | 0.00 | 0.29 | 3.10 | 2.72 | 2.14 | 0.14 | -0.17 | -0.20 | 1.658 | 0.800 | 70.57 | 14.1 |
| 8.8 | 1.94 | 2.19 | 2.47 | 0.13 | -0.11 | 0.36 | 3.06 | 2.85 | 2.24 | 0.17 | 0.00 | -0.26 | 1.687 | 0.805 | 71.77 | 14.5 |
| 8.9 | 1.62 | 2.16 | 2.84 | 0.05 | -0.16 | 0.46 | 3.01 | 2.79 | 2.50 | 0.23 | -0.08 | -0.21 | 1.695 | 0.816 | 73.60 | 15.0 |
| 9.0 | 1.63 | 2.05 | 2.58 | 0.09 | -0.22 | 0.43 | 3.03 | 3.00 | 3.07 | 0.40 | -0.02 | -0.03 | 1.698 | 0.892 | 81.36 | 16.1 |
| 9.1 | 1.59 | 2.06 | 2.38 | -0.11 | -0.32 | 0.23 | 2.65 | 2.83 | 3.39 | 0.26 | -0.37 | -0.07 | 1.670 | 0.885 | 81.60 | 15.6 |
| 9.2 | 1.64 | 1.95 | 1.16 | -0.03 | 0.10 | 0.28 | 2.74 | 2.81 | 3.62 | 0.24 | -0.47 | -0.11 | 1.585 | 0.965 | 89.94 | 16.8 |
| 9.3 | 1.74 | 2.16 | 1.28 | 0.07 | 0.16 | 0.25 | 2.64 | 2.79 | 2.32 | 0.21 | -0.10 | -0.08 | 1.555 | 0.831 | 78.32 | 14.0 |
| 9.4 | 1.52 | 2.07 | 1.63 | -0.02 | 0.13 | 0.20 | 2.42 | 2.98 | 2.41 | 0.35 | -0.16 | -0.14 | 1.561 | 0.834 | 79.47 | 13.9 |
| 9.5 | 1.89 | 1.95 | 1.34 | -0.12 | 0.23 | 0.36 | 2.48 | 3.08 | 2.63 | 0.40 | -0.13 | -0.27 | 1.574 | 0.867 | 83.49 | 14.8 |
| 9.6 | 1.61 | 1.35 | 1.16 | -0.20 | 0.13 | 0.56 | 2.81 | 3.38 | 2.23 | 0.35 | -0.06 | -0.20 | 1.499 | 0.936 | 91.05 | 15.9 |
| 9.7 | 1.51 | 1.08 | 1.38 | -0.19 | 0.21 | 0.40 | 2.45 | 2.77 | 2.01 | 0.30 | -0.08 | -0.04 | 1.427 | 0.845 | 83.07 | 13.8 |
| 9.8 | 1.83 | 1.41 | 1.59 | -0.26 | 0.30 | 0.45 | 2.24 | 2.27 | 1.94 | 0.31 | 0.04 | -0.06 | 1.466 | 0.733 | 72.85 | 11.9 |
| 9.9 | 2.02 | 1.77 | 1.83 | -0.40 | 0.29 | 0.54 | 2.55 | 2.31 | 1.98 | 0.25 | 0.16 | 0.00 | 1.553 | 0.734 | 73.70 | 12.5 |
| 10.0 | 1.98 | 1.97 | 2.03 | -0.34 | 0.17 | 0.50 | 2.57 | 2.38 | 2.16 | 0.00 | 0.32 | 0.14 | 1.595 | 0.743 | 75.30 | 12.7 |
| 10.1 | 1.90 | 1.86 | 1.78 | -0.10 | 0.08 | 0.29 | 3.01 | 2.71 | 2.58 | 0.12 | 0.33 | 0.32 | 1.608 | 0.860 | 88.02 | 14.7 |
| 10.2 | 1.64 | 1.83 | 1.34 | -0.14 | -0.11 | 0.23 | 2.74 | 2.39 | 2.34 | 0.15 | 0.27 | 0.07 | 1.510 | 0.824 | 85.16 | 13.6 |
| 10.3 | 1.54 | 2.19 | 1.48 | -0.30 | -0.05 | 0.41 | 2.76 | 2.52 | 2.15 | 0.22 | 0.16 | 0.05 | 1.542 | 0.803 | 83.79 | 13.6 |
| 10.4 | 1.58 | 2.44 | 1.56 | -0.31 | -0.04 | 0.47 | 2.72 | 2.82 | 2.04 | 0.04 | 0.26 | 0.19 | 1.581 | 0.799 | 84.25 | 13.6 |
| 10.5 | 1.27 | 1.86 | 1.45 | -0.21 | -0.21 | 0.31 | 2.49 | 3.29 | 2.17 | 0.01 | 0.28 | 0.29 | 1.514 | 0.875 | 93.10 | 14.5 |
| 10.6 | 1.60 | 2.07 | 1.60 | -0.22 | -0.29 | 0.43 | 2.54 | 3.44 | 2.11 | 0.13 | 0.16 | 0.48 | 1.577 | 0.856 | 91.92 | 14.3 |
| 10.7 | 1.74 | 1.42 | 1.49 | -0.31 | -0.26 | 0.11 | 2.44 | 3.60 | 2.14 | 0.06 | 0.10 | 0.50 | 1.531 | 0.891 | 96.63 | 14.8 |
| 10.8 | 1.58 | 1.03 | 1.49 | -0.19 | -0.23 | -0.07 | 2.80 | 3.63 | 2.06 | -0.17 | 0.02 | 0.45 | 1.502 | 0.942 | 103.15 | 15.8 |
| 10.9 | 1.57 | 0.67 | 1.55 | -0.08 | -0.25 | -0.13 | 2.33 | 2.87 | 1.86 | -0.01 | 0.06 | 0.22 | 1.402 | 0.839 | 92.73 | 13.8 |
| 11.0 | 1.79 | 0.97 | 1.76 | -0.13 | -0.23 | -0.07 | 2.83 | 3.03 | 2.09 | 0.02 | -0.11 | 0.35 | 1.508 | 0.879 | 97.95 | 14.8 |
| 11.1 | 1.68 | 1.00 | 1.72 | -0.20 | -0.15 | -0.19 | 2.70 | 2.70 | 2.01 | 0.09 | 0.04 | 0.16 | 1.472 | 0.838 | 94.32 | 13.9 |
| 11.2 | 1.67 | 1.00 | 1.87 | -0.25 | -0.27 | -0.22 | 2.82 | 2.65 | 2.15 | -0.04 | 0.07 | 0.10 | 1.495 | 0.850 | 96.53 | 14.4 |
| 11.3 | 1.53 | 1.10 | 1.64 | -0.18 | -0.24 | -0.18 | 2.88 | 2.67 | 2.39 | -0.08 | -0.10 | -0.05 | 1.488 | 0.890 | 101.90 | 14.9 |
| 11.4 | 1.34 | 0.96 | 1.51 | -0.18 | -0.25 | -0.11 | 2.79 | 2.84 | 2.05 | -0.08 | -0.04 | -0.16 | 1.437 | 0.891 | 102.92 | 14.7 |
| 11.5 | 1.59 | 0.93 | 1.83 | -0.13 | -0.35 | 0.11 | 2.90 | 2.68 | 2.22 | -0.22 | -0.10 | -0.21 | 1.488 | 0.873 | 101.76 | 14.6 |
| 11.6 | 1.28 | 0.79 | 1.66 | 0.09 | -0.27 | 0.11 | 2.98 | 2.66 | 2.40 | -0.15 | -0.15 | -0.10 | 1.449 | 0.925 | 108.71 | 15.6 |
| 11.7 | 1.38 | 0.82 | 1.74 | -0.05 | -0.29 | 0.25 | 2.97 | 2.57 | 2.35 | -0.02 | -0.29 | -0.06 | 1.458 | 0.902 | 106.96 | 15.2 |
| 11.8 | 1.12 | 0.82 | 1.68 | 0.02 | -0.28 | 0.23 | 3.17 | 2.62 | 2.55 | -0.20 | -0.32 | 0.12 | 1.456 | 0.955 | 114.21 | 16.3 |
| 11.9 | 1.04 | 0.86 | 1.68 | 0.16 | -0.16 | 0.14 | 3.06 | 2.47 | 2.83 | -0.02 | -0.40 | 0.12 | 1.454 | 0.958 | 115.59 | 16.3 |
| 12.0 | 0.61 | 0.69 | 0.88 | 0.11 | 0.05 | 0.13 | 2.90 | 2.75 | 2.84 | 0.08 | -0.43 | 0.26 | 1.351 | 1.048 | 127.47 | 18.4 |
| 12.1 | 0.83 | 0.48 | 0.92 | 0.09 | 0.00 | 0.01 | 2.57 | 2.40 | 2.26 | 0.19 | -0.34 | 0.11 | 1.278 | 0.944 | 115.72 | 15.9 |
| 12.2 | 0.89 | 0.48 | 1.16 | 0.00 | 0.00 | 0.10 | 2.70 | 2.12 | 2.29 | 0.07 | -0.43 | 0.19 | 1.296 | 0.914 | 113.08 | 15.2 |
| 12.3 | 0.77 | 0.75 | 0.96 | 0.11 | 0.28 | -0.08 | 2.65 | 2.01 | 2.23 | 0.17 | -0.33 | 0.18 | 1.278 | 0.898 | 111.99 | 14.7 |
| 12.4 | 0.95 | 0.91 | 1.13 | -0.03 | 0.31 | 0.01 | 2.56 | 2.16 | 2.14 | 0.26 | -0.17 | 0.11 | 1.322 | 0.864 | 108.61 | 13.9 |
| 12.5 | 0.97 | 0.79 | 1.07 | -0.12 | 0.19 | -0.04 | 2.91 | 2.37 | 2.28 | 0.26 | -0.12 | 0.15 | 1.348 | 0.934 | 118.38 | 15.5 |
| 12.6 | 0.76 | 0.78 | 1.04 | -0.15 | 0.05 | -0.05 | 2.84 | 2.13 | 2.17 | 0.17 | -0.18 | 0.17 | 1.303 | 0.914 | 116.78 | 15.0 |
| 12.7 | 0.54 | 0.81 | 1.02 | -0.17 | 0.30 | -0.17 | 3.02 | 2.28 | 2.17 | 0.25 | -0.35 | 0.16 | 1.305 | 0.954 | 122.85 | 16.2 |
| 12.8 | 0.19 | 0.70 | 0.95 | -0.33 | 0.44 | -0.28 | 2.61 | 2.11 | 2.06 | 0.15 | -0.14 | 0.07 | 1.216 | 0.930 | 120.64 | 16.5 |
| 13.0 | 0.22 | 0.61 | 0.99 | -0.25 | 0.21 | 0.00 | 2.62 | 2.40 | 2.16 | -0.13 | 0.26 | -0.22 | 1.239 | 0.965 | 127.16 | 16.9 |
| 13.5 | 0.41 | 0.57 | 1.02 | -0.06 | 0.03 | -0.07 | 2.11 | 2.15 | 2.14 | -0.03 | 0.05 | 0.10 | 1.205 | 0.886 | 121.20 | 14.9 |
| 14.0 | 0.25 | 0.52 | 0.84 | -0.01 | 0.02 | -0.13 | 2.02 | 2.04 | 1.84 | -0.01 | 0.04 | -0.17 | 1.135 | 0.868 | 123.14 | 14.7 |
| 14.5 | 0.30 | 0.26 | 0.83 | -0.02 | 0.08 | 0.00 | 1.80 | 1.50 | 1.82 | 0.08 | 0.07 | -0.08 | 1.055 | 0.807 | 118.59 | 13.8 |
| 15.0 | 0.34 | 0.50 | 0.31 | -0.12 | -0.10 | 0.17 | 1.59 | 1.46 | 2.11 | 0.11 | 0.09 | 0.05 | 1.035 | 0.829 | 126.11 | 14.2 |
| 15.5 | 0.43 | 0.67 | 0.51 | -0.05 | -0.04 | 0.01 | 1.37 | 1.48 | 1.63 | 0.05 | 0.01 | 0.00 | 1.030 | 0.724 | 113.77 | 11.4 |
| 16.0 | 0.54 | 0.68 | 0.42 | -0.10 | 0.05 | 0.05 | 1.37 | 1.55 | 1.65 | 0.10 | -0.02 | -0.02 | 1.041 | 0.733 | 118.91 | 11.5 |
| 16.5 | 0.60 | 0.68 | 0.39 | -0.09 | 0.06 | 0.11 | 1.52 | 1.56 | 1.59 | -0.01 | 0.03 | -0.02 | 1.051 | 0.740 | 123.81 | 11.8 |
| 17.0 | 0.59 | 0.73 | 0.36 | -0.16 | -0.06 | 0.00 | 1.44 | 1.61 | 1.34 | -0.02 | -0.02 | 0.00 | 1.031 | 0.710 | 122.36 | 11.2 |
| 17.5 | 0.52 | 0.54 | 0.45 | -0.11 | 0.06 | -0.03 | 1.50 | 1.54 | 1.27 | -0.08 | 0.02 | 0.04 | 1.005 | 0.713 | 126.39 | 11.3 |
| 18.0 | 0.27 | 0.25 | 0.48 | -0.10 | 0.00 | 0.02 | 1.41 | 1.50 | 1.27 | -0.06 | 0.01 | -0.02 | 0.940 | 0.741 | 135.16 | 12.9 |
| 18.5 | 0.25 | 0.13 | 0.42 | -0.03 | -0.02 | 0.04 | 1.32 | 1.59 | 1.39 | -0.02 | 0.00 | -0.01 | 0.929 | 0.773 | 144.86 | 14.0 |
| 19.0 | 0.27 | 0.10 | 0.26 | -0.08 | -0.06 | 0.05 | 1.38 | 1.42 | 1.37 | -0.06 | 0.03 | 0.00 | 0.899 | 0.772 | 148.75 | 14.5 |
| 19.5 | 0.09 | 0.05 | 0.26 | 0.02 | -0.01 | 0.03 | 1.28 | 1.22 | 1.19 | -0.04 | 0.00 | 0.04 | 0.827 | 0.743 | 146.81 | 15.0 |
| 20.0 | 0.16 | 0.12 | 0.24 | -0.04 | 0.01 | 0.00 | 1.21 | 1.13 | 1.14 | 0.00 | -0.05 | 0.04 | 0.821 | 0.706 | 143.08 | 13.9 |
| 20.5 | 0.12 | 0.06 | 0.23 | -0.04 | -0.01 | 0.02 | 1.12 | 1.03 | 1.07 | -0.06 | 0.02 | 0.01 | 0.780 | 0.689 | 143.22 | 14.5 |
| 21.0 | 0.08 | 0.11 | 0.19 | -0.03 | -0.01 | 0.01 | 1.00 | 0.94 | 0.97 | -0.04 | 0.01 | 0.03 | 0.744 | 0.654 | 139.18 | 14.3 |
| 21.5 | 0.03 | 0.08 | 0.20 | 0.02 | -0.01 | -0.01 | 0.88 | 0.86 | 0.90 | -0.04 | -0.01 | 0.00 | 0.703 | 0.624 | 135.97 | 14.6 |
| 22.0 | 0.09 | 0.05 | 0.19 | -0.01 | 0.02 | 0.00 | 0.82 | 0.86 | 0.90 | 0.00 | -0.02 | 0.00 | 0.698 | 0.615 | 137.11 | 14.5 |
| 22.5 | 0.12 | 0.09 | 0.22 | 0.00 | 0.00 | 0.02 | 0.75 | 0.71 | 0.82 | -0.03 | -0.01 | 0.00 | 0.677 | 0.561 | 127.96 | 13.5 |
| 23.0 | 0.11 | 0.13 | 0.23 | 0.00 | -0.01 | -0.02 | 0.73 | 0.65 | 0.79 | -0.02 | -0.01 | 0.01 | 0.671 | 0.540 | 125.80 | 13.1 |
| 23.5 | 0.16 | 0.19 | 0.20 | 0.00 | 0.02 | 0.00 | 0.60 | 0.57 | 0.67 | 0.00 | -0.01 | -0.02 | 0.640 | 0.479 | 113.98 | 12.3 |
| 24.0 | 0.16 | 0.21 | 0.23 | -0.01 | 0.00 | 0.02 | 0.59 | 0.58 | 0.69 | 0.01 | 0.00 | -0.02 | 0.653 | 0.473 | 115.12 | 11.7 |
| 24.5 | 0.21 | 0.24 | 0.24 | -0.01 | 0.01 | 0.04 | 0.51 | 0.53 | 0.63 | -0.01 | -0.01 | -0.02 | 0.645 | 0.432 | 107.38 | 10.9 |
| 25.0 | 0.23 | 0.26 | 0.22 | -0.02 | 0.01 | 0.03 | 0.50 | 0.49 | 0.59 | -0.01 | 0.00 | 0.00 | 0.639 | 0.410 | 103.94 | 10.5 |

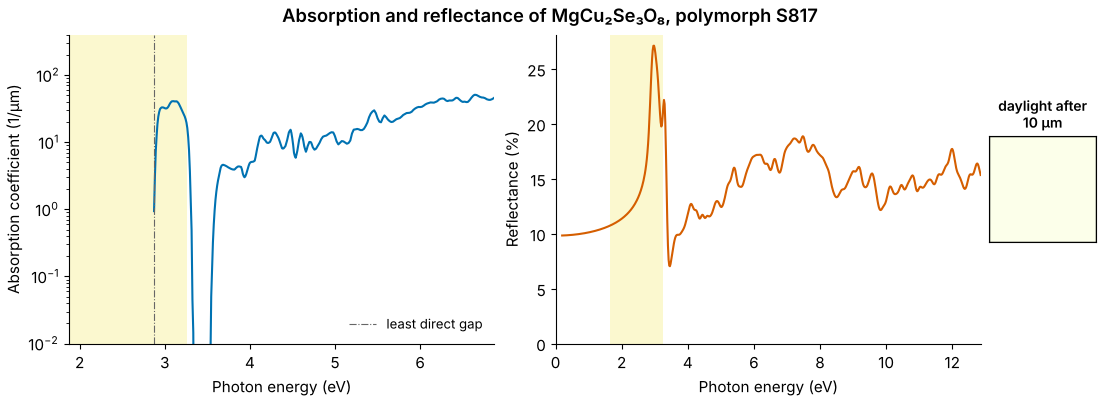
The absorption coefficient of the mean permittivity (left), and the reflectance face on as a mean over polarisations, smoothed by 0.05 eV (middle), moved up by 0.77 eV to HSE06's gap. Yellow marks the visible range. The square is the colour of daylight after 10 µm of the crystal, with no loss to reflection.

Daylight that has passed 10 µm of the crystal has the CIELAB coordinates L* 100, a* -6, b* 11, which is pale yellow-green. With no shift it has L* 59, a* 94, b* -37, which is violet. Daylight and the eye are the CIE's standards, D65 and the observer of 1931.

These are the most prominent peaks of the mean ε₂ between bands below 13 eV, after smoothing by 0.1 eV. The shares are those of the transitions within 0.25 eV of each, by the shells on which they start and end.

| Energy (eV) | ε₂ | Largest shares |
| --- | --- | --- |
| 3.04 | 4.36 | O p → Cu d 27%, Se p → Cu d 18% and Cu d → Cu d 14% |
| 4.26 | 1.02 | O p → Cu d 43%, O p → O p 15% and Cu d → Cu d 8% |
| 7.36 | 3.69 | O p → O p 24% and O p → Se p 23% |
| 9.08 | 2.93 | O p → O p 19%, O p → Se p 15% and Cu d → O p 11% |
| 11.90 | 2.76 | O p → O p 18% and O p → Se p 15% |

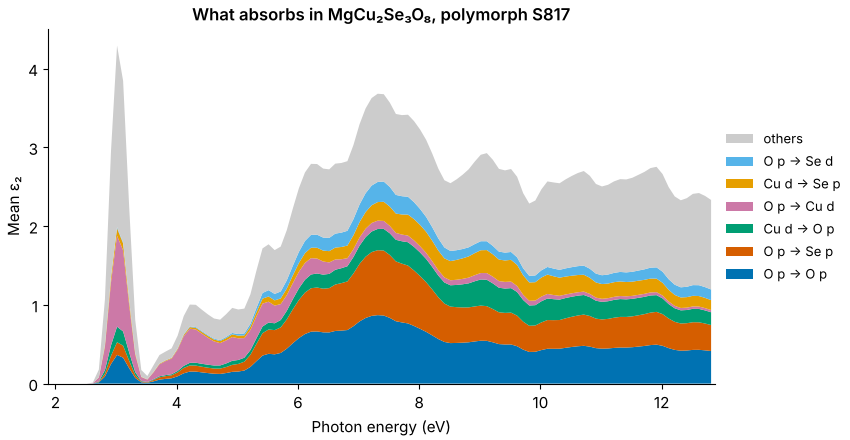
The mean ε₂, moved up by 0.77 eV to HSE06's gap, smoothed by 0.1 eV and split by the shells on which its transitions start and end. The shares are those at the coarser mesh's points, by the states' weights in the atoms' spheres.

#### Energy loss and films

A fast electron loses energy in proportion to −Im(1/ε), which peaks at a plasmon, where ε₁ passes through zero. A peak at which ε₁ stays far from zero comes from transitions between bands, and the main plasmon can lie above the range shown. Local fields, which are left out, move such peaks, and transitions above 30 eV count here only by their static part. The curve is highest near the end of its range, and isn't reliable there, since local fields can damp such a rise strongly and the calculated bands are running out.

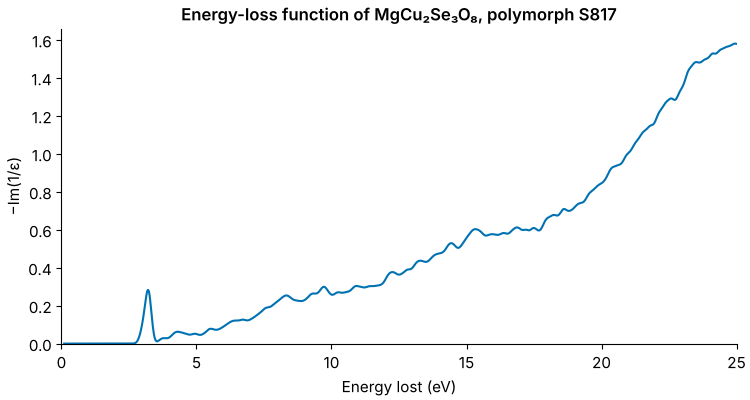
The loss function of the mean permittivity, as fast electrons would see it at small angles, moved up by 0.77 eV to HSE06's gap, smoothed by 0.1 eV.

| Peak (eV) | −Im(1/ε) | ε₁ there | ε₂ there |
| --- | --- | --- | --- |
| 3.20 | 0.28 | 0.64 | 2.26 |

A free-standing film of thickness d passes the share |(1 − r²) e^(iδ) / (1 − r² e^(2iδ))|² of the light, with r = (√ε − 1)/(√ε + 1) and δ = 2π √ε d/λ. The table gives it in %, for the mean permittivity.

| Wavelength (nm) | 50 nm | 200 nm | 1000 nm |
| --- | --- | --- | --- |
| 193 | 7.9 | 0.0 | 0.0 |
| 248 | 46.2 | 6.7 | 0.0 |
| 355 | 74.0 | 99.8 | 96.2 |
| 405 | 10.6 | 0.0 | 0.0 |
| 486 | 58.1 | 78.8 | 99.3 |
| 589 | 68.1 | 65.7 | 96.2 |
| 656 | 72.5 | 81.1 | 94.0 |
| 1064 | 87.0 | 77.7 | 71.3 |
| 1550 | 93.3 | 66.9 | 66.9 |
| 2500 | 97.3 | 75.2 | 67.4 |

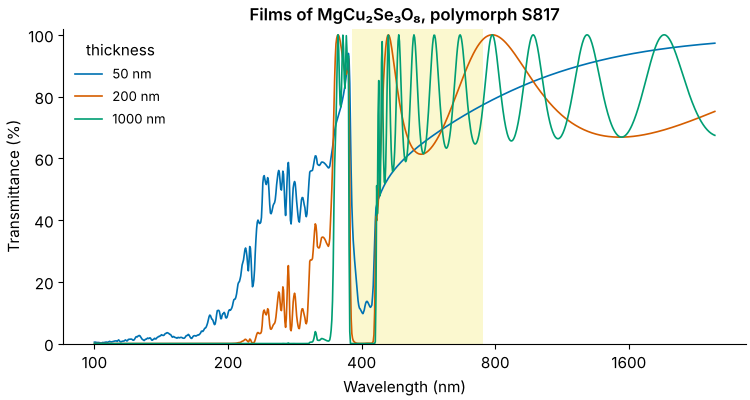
The transmittance of free-standing films of fine grains, with their interference fringes, moved up by 0.77 eV to HSE06's gap. Yellow marks the visible range.

#### Refractive index

Under the gap the principal indices are the roots of the tensor's eigenvalues, and the birefringence is the greatest less the least. The lattice's part, which lowers the index in the infrared, is left out.

| Wavelength (nm) | Least | Middle | Greatest | Mean | Birefringence |
| --- | --- | --- | --- | --- | --- |
| 486 | 1.939 | 2.278 | 2.302 | 2.173 | 0.363 |
| 589 | 1.882 | 2.098 | 2.122 | 2.034 | 0.241 |
| 656 | 1.866 | 2.055 | 2.083 | 2.001 | 0.217 |
| 1064 | 1.833 | 1.976 | 2.013 | 1.941 | 0.180 |
| 1550 | 1.824 | 1.957 | 1.995 | 1.925 | 0.172 |
| 2500 | 1.819 | 1.948 | 1.987 | 1.918 | 0.168 |
| 5000 | 1.817 | 1.943 | 1.983 | 1.914 | 0.166 |

The Abbe number is (n₅₈₉ − 1)/(n₄₈₆ − n₆₅₆) = 1.0343/0.17161 = 6. Infrared phonons and excitons, which are missing, would both lower it.

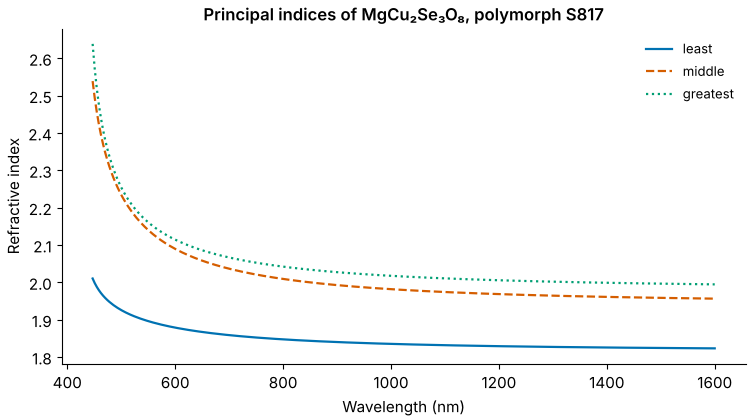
The three principal refractive indices where the crystal doesn't absorb by direct transitions, moved up by 0.77 eV to HSE06's gap. The lattice's part is left out.

Up to 2.16 eV the mean permittivity fits Sellmeier's form n² = 2.8363 + 0.8293 λ²/(λ² − 0.12775), with λ in µm, and misses by 7.8e-04 as a root mean square. From it come the group index, n − λ dn/dλ, and the dispersion of the group velocity, λ³/(2πc²) d²n/dλ². The lattice's part, which turns the dispersion negative in the infrared, is left out.

| Wavelength (nm) | Index | Group index | Dispersion (fs²/mm) |
| --- | --- | --- | --- |
| 589 | 2.037 | 2.413 | 2017 |
| 656 | 2.004 | 2.252 | 1318 |
| 1064 | 1.942 | 2.003 | 401 |
| 1550 | 1.927 | 1.952 | 225 |
| 2500 | 1.919 | 1.928 | 125 |

#### As a solar absorber

A film of thickness d with a mirror behind it absorbs the share 1 − exp(−2αd) of each energy in the standard spectrum AM1.5G (ASTM G173, 1000 W/m²), which gives its short-circuit current J. Its dark current is taken as the emission of a perfect absorber with its gap of 2.4352 eV, without spin–orbit coupling, at 300 K: J₀ = 2πq (kT)³ (x² + 2x + 2) exp(−x)/(h³c²) = 3.05e-35 mA/cm², with q the electron's charge and x the gap over kT. So a weak edge lowers the current, and isn't allowed to raise the open-circuit voltage, V = kT ln(J/J₀ + 1)/q. The efficiency is the greatest power on the diode's curve, J × V × the fill factor, over the sunlight's. All the sunlight above the gap would give 7.0 mA/cm² and 13.8%, which is Shockley and Queisser's limit. Defects, reflection and transport are left out.

| Thickness (nm) | J (mA/cm²) | Share of the light above the gap (%) | V (V) | Fill factor | Efficiency (%) |
| --- | --- | --- | --- | --- | --- |
| 50 | 1.65 | 24 | 2.068 | 0.933 | 3.2 |
| 100 | 1.84 | 26 | 2.070 | 0.933 | 3.6 |
| 200 | 1.98 | 28 | 2.072 | 0.934 | 3.8 |
| 500 | 2.09 | 30 | 2.074 | 0.934 | 4.0 |
| 1000 | 2.13 | 30 | 2.074 | 0.934 | 4.1 |
| 2000 | 2.16 | 31 | 2.074 | 0.934 | 4.2 |
| 5000 | 2.18 | 31 | 2.075 | 0.934 | 4.2 |

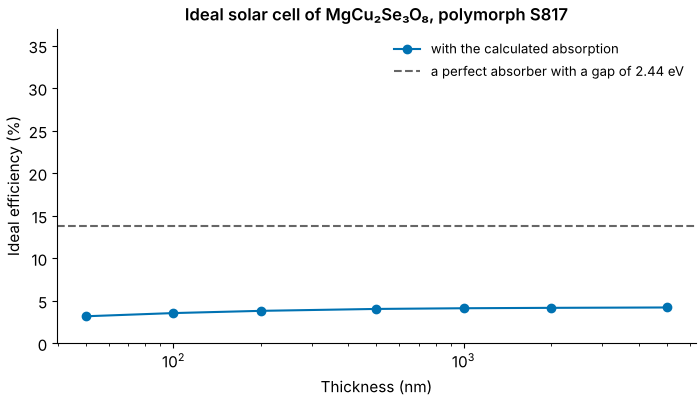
An ideal solar cell's efficiency against the film's thickness, with two passes of the light and a perfect absorber's dark current.

#### Error bars

Each value was found again from the coarser mesh's spectrum, and with the gap raised by its own error bar. Its error bar is the root of the sum of the two changes' squares. That covers the sampling of the Brillouin zone alone. The last column has each value with r²SCAN+rVV10+U's own gap, and so shows how much it hangs on the functional. Neither covers excitons, local fields or the lattice's motion.

|  | Finer mesh | Coarser mesh | Gap raised by its error bar | ± | With no shift |
| --- | --- | --- | --- | --- | --- |
| Mean electronic permittivity after the shift | 3.665 | 3.663 | 3.663 | 0.003 | 4.003 |
| Least principal permittivity | 3.298 | 3.297 | 3.296 | 0.002 | 3.534 |
| Greatest principal permittivity | 3.926 | 3.922 | 3.923 | 0.004 | 4.312 |
| Mean index at 589 nm | 2.0343 | 2.0328 | 2.0330 | 0.0019 | – |
| Birefringence at 589 nm without local fields | 0.2405 | 0.2373 | 0.2398 | 0.0033 | – |
| Abbe number | 6.0 | 6.2 | 6.1 | 0.1 | – |
| Energy at which absorption first reaches 1 per µm (eV) | 2.875 | 2.883 | 2.881 | 0.010 | 2.115 |
| Absorption 0.5 eV above the least direct gap (1/µm) | 0.00 | 0.00 | 0.00 | 0.00 | 0.00 |
| Absorption 1 eV above the least direct gap (1/µm) | 4.35 | 4.40 | 4.37 | 0.05 | 3.45 |
| Ideal solar efficiency of a 500 nm film (%) | 4.05 | 3.97 | 4.01 | 0.09 | 11.57 |
| Ideal solar efficiency of a 2 µm film (%) | 4.18 | 4.15 | 4.12 | 0.06 | 12.11 |
| Solar limit of a perfect absorber with the same gap (%) | 13.82 | 13.82 | 13.71 | 0.11 | 29.55 |
| Reflectance at 589 nm (%) | 11.62 | 11.60 | 11.60 | 0.03 | 22.35 |

The error bar of HSE06's gaps is the 0.0054 eV between its two meshes, and covers the mesh alone.

#### Limits

The least gap is 0.44 eV under the least direct one, and absorption between the two, which needs a phonon, a turned spin or both, is left out.

The shift rests on HSE06. Another hybrid can give another gap, which the error bars don't cover.

Local fields differ between the axes, so they can change the birefringence by far more than its error bar here. A self-consistent response to a field includes them, and this spectrum doesn't.

Transitions within an open shell (d–d or f–f), which are weak but can set a crystal's colour, aren't described by independent electrons. Nor are the multiplets and the pull of a hole left in such a shell, so an edge that starts on one is rough.



Further known sources of error: the limited number of empty bands.

## Carrier masses of MgCu2Se3O8 (S817)

The bands are VASP's, in r²SCAN, with a Hubbard U where the polymorph has one.

The values are those of state S817, which stands for the polymorph.

### The bands

The cell, in Å, is the one relaxed in r²SCAN+rVV10, with 14 atoms. Tensors below are in its Cartesian frame, directions in square brackets are the nearest short multiples of its vectors, within 8°, and k-points are fractions of its reciprocal vectors.

```
    5.3269     0.0067    -0.0417
    0.9479     6.2992     0.0001
    2.4844     2.7251     6.2725
```

The density was found in r²SCAN+U without spin–orbit coupling, in VASP, with plane waves to 500 eV on a 5×5×4 mesh. rVV10, which serves the forces, is left out. U − J is 4.1 eV on Cu d, as fixed by matching HSE06's moment in this compound. The run was started with a net 1 μB and no opposed moment. The cell ended with 0.0 μB, so its moments have shrunk or some are now opposed. That state is kept at every temperature.

VASP printed these iterations, with the energy, its change and the residuals:

```
       N       E                     dE             d eps       ncg     rms          rms(c)
DAV:   1     0.212524655766E+04    0.21252E+04   -0.51877E+04 17039   0.191E+03
DAV:   2     0.227691116214E+03   -0.18976E+04   -0.17566E+04 20512   0.852E+02
DAV:   3    -0.143787425674E+03   -0.37148E+03   -0.35092E+03 26856   0.454E+02
DAV:   4    -0.170530659996E+03   -0.26743E+02   -0.26180E+02 27384   0.135E+02
DAV:   5    -0.171337963637E+03   -0.80730E+00   -0.79748E+00 27008   0.282E+01
DAV:   6    -0.171375208586E+03   -0.37245E-01   -0.37063E-01 27448   0.626E+00    0.225E+01
DAV:   7    -0.131287217506E+03    0.40088E+02   -0.23623E+01 25360   0.114E+02    0.132E+01
DAV:   8    -0.128400960422E+03    0.28863E+01   -0.13990E+01 27286   0.330E+01    0.730E+00
DAV:   9    -0.128621892084E+03   -0.22093E+00   -0.22363E+00 27474   0.309E+01    0.593E+00
DAV:  10    -0.128780731789E+03   -0.15884E+00   -0.90321E-01 28944   0.438E+01    0.228E+00
DAV:  11    -0.128832390255E+03   -0.51658E-01   -0.37351E-01 26874   0.124E+01    0.111E+00
DAV:  12    -0.128845313127E+03   -0.12923E-01   -0.80372E-02 25176   0.145E+01    0.423E-01
DAV:  13    -0.128849774426E+03   -0.44613E-02   -0.18244E-02 28078   0.226E+00    0.232E-01
DAV:  14    -0.128850368708E+03   -0.59428E-03   -0.21751E-03 25272   0.198E+00    0.139E-01
DAV:  15    -0.128850944181E+03   -0.57547E-03   -0.12328E-03 24404   0.563E-01    0.759E-02
DAV:  16    -0.128851152267E+03   -0.20809E-03   -0.39936E-04 22616   0.614E-01    0.442E-02
DAV:  17    -0.128851142719E+03    0.95484E-05   -0.46713E-05 12630   0.432E-01    0.224E-02
DAV:  18    -0.128851181256E+03   -0.38536E-04   -0.16583E-04 14586   0.264E-01    0.175E-02
DAV:  19    -0.128851205078E+03   -0.23822E-04   -0.68233E-05 11670   0.157E-01    0.113E-02
DAV:  20    -0.128851211183E+03   -0.61050E-05   -0.22756E-05  9488   0.109E-01    0.705E-03
DAV:  21    -0.128851216626E+03   -0.54434E-05   -0.18942E-05 10617   0.940E-02    0.462E-03
DAV:  22    -0.128851217957E+03   -0.13306E-05   -0.11974E-05  9516   0.102E-01
   1 F= -.12885122E+03 E0= -.12885122E+03  d E =-.612872E-20  mag=    -0.0000
```

Transport needs the bands' slopes within a few kT of each edge, which a uniform mesh smooths over where a valley is narrow. So the levels were found on an 8×8×8 mesh. No band bends sharply enough near an edge to need a finer spacing there. The mesh has 260 distinct k-points. 3 valence and 2 conduction levels come within 1.2 eV of the edges, and BoltzTraP2 fitted each by a Fourier series that reaches 93 Å in real space. The density, the levels and the fit took 1155 s on 16 CPUs (AMD EPYC).

These are the levels in eV that VASP returned at the 160 k-points that come nearest to either edge, with the nearest first. V1 is the highest valence level and C1 the lowest conduction level.

| k | V3 | V2 | V1 | C1 | C2 |
| --- | --- | --- | --- | --- | --- |
| (0, 0, 0.5) | 1.0469 | 1.4696 | 2.1199 | 3.8205 | 4.2709 |
| (0, 0.25, −0.125) | 1.0452 | 1.4485 | 2.1617 | 3.9337 | 4.2770 |
| (0, 0.125, −0.125) | 1.0773 | 1.4211 | 2.1587 | 3.9131 | 4.2604 |
| (0, 0.5, 0) | 1.0280 | 1.4639 | 2.1582 | 3.9792 | 4.2979 |
| (0, 0.375, 0) | 1.0354 | 1.4526 | 2.1567 | 3.9706 | 4.2890 |
| (0.125, −0.125, 0.5) | 0.9532 | 1.5225 | 2.0997 | 3.8283 | 4.2383 |
| (0.125, −0.25, 0.5) | 0.9797 | 1.5134 | 2.0937 | 3.8289 | 4.2321 |
| (0, 0.375, −0.125) | 1.0297 | 1.4649 | 2.1540 | 3.9540 | 4.2918 |
| (0, 0.25, 0) | 1.0600 | 1.4266 | 2.1536 | 3.9490 | 4.2696 |
| (0, 0.125, 0.5) | 1.0401 | 1.4615 | 2.1076 | 3.8317 | 4.2719 |
| (0.125, −0.125, −0.375) | 0.9717 | 1.5011 | 2.0941 | 3.8320 | 4.2231 |
| (0, 0.125, 0) | 1.0941 | 1.4012 | 2.1517 | 3.9267 | 4.2534 |
| (0, 0, 0) | 1.1116 | 1.3902 | 2.1512 | 3.9172 | 4.2478 |
| (0, 0, 0.375) | 1.0530 | 1.4559 | 2.1235 | 3.8359 | 4.2686 |
| (0.125, −0.25, −0.375) | 0.9782 | 1.4934 | 2.0763 | 3.8361 | 4.2205 |
| (0, 0.125, −0.25) | 1.0547 | 1.4505 | 2.1477 | 3.8772 | 4.2686 |
| (0, 0, 0.125) | 1.1007 | 1.3997 | 2.1457 | 3.9042 | 4.2523 |
| (0, 0.125, −0.375) | 1.0426 | 1.4690 | 2.1270 | 3.8421 | 4.2727 |
| (0, 0.25, −0.25) | 1.0352 | 1.4672 | 2.1420 | 3.8964 | 4.2801 |
| (0, 0.5, 0.125) | 1.0311 | 1.4602 | 2.1394 | 3.9631 | 4.2928 |
| (0.125, −0.375, 0.125) | 0.9403 | 1.5439 | 2.1378 | 3.9382 | 4.2636 |
| (0.25, −0.25, −0.375) | 0.9471 | 1.6112 | 2.0269 | 3.8480 | 4.1924 |
| (0, 0.125, 0.375) | 1.0485 | 1.4355 | 2.0990 | 3.8495 | 4.2672 |
| (0.125, −0.25, 0.375) | 0.9707 | 1.5327 | 2.1166 | 3.8497 | 4.2458 |
| (0.125, −0.25, 0.125) | 0.9278 | 1.5283 | 2.1348 | 3.9189 | 4.2466 |
| (0, 0, 0.25) | 1.0745 | 1.4258 | 2.1337 | 3.8713 | 4.2616 |
| (0.125, −0.25, 0.25) | 0.9432 | 1.5359 | 2.1336 | 3.8895 | 4.2526 |
| (0.125, 0, −0.375) | 0.9714 | 1.5171 | 2.0882 | 3.8528 | 4.2405 |
| (0.25, −0.375, −0.375) | 0.9174 | 1.6222 | 2.0108 | 3.8536 | 4.2022 |
| (0.25, −0.25, 0.5) | 0.9470 | 1.6221 | 2.0378 | 3.8539 | 4.2101 |
| (0.125, 0, 0.5) | 0.9709 | 1.5252 | 2.0781 | 3.8541 | 4.2571 |
| (0.125, −0.375, 0.5) | 0.9768 | 1.5027 | 2.0641 | 3.8548 | 4.2347 |
| (0.125, −0.125, 0.375) | 0.9488 | 1.5270 | 2.1079 | 3.8548 | 4.2515 |
| (0, 0.125, 0.125) | 1.0916 | 1.3980 | 2.1297 | 3.9131 | 4.2536 |
| (0.25, −0.375, 0.5) | 0.9298 | 1.6246 | 2.0302 | 3.8553 | 4.2116 |
| (0.125, −0.375, 0.25) | 0.9741 | 1.5391 | 2.1266 | 3.9069 | 4.2614 |
| (0, 0.25, 0.5) | 1.0249 | 1.4426 | 2.0779 | 3.8582 | 4.2703 |
| (0.125, −0.125, −0.25) | 1.0042 | 1.4824 | 2.0939 | 3.8582 | 4.2131 |
| (0, 0.375, 0.125) | 1.0410 | 1.4383 | 2.1254 | 3.9554 | 4.2796 |
| (0.125, 0.5, 0.125) | 0.9688 | 1.5364 | 2.1244 | 3.9662 | 4.2774 |
| (0.125, −0.25, −0.25) | 0.9809 | 1.4917 | 2.0743 | 3.8613 | 4.2161 |
| (0.125, −0.375, −0.375) | 0.9631 | 1.4955 | 2.0467 | 3.8624 | 4.2286 |
| (0.125, −0.375, 0) | 0.9148 | 1.5413 | 2.1214 | 3.9401 | 4.2543 |
| (0, 0.25, 0.125) | 1.0633 | 1.4137 | 2.1210 | 3.9346 | 4.2633 |
| (0, 0.375, −0.25) | 1.0285 | 1.4650 | 2.1208 | 3.9180 | 4.2858 |
| (0.125, 0.5, 0) | 0.9378 | 1.5459 | 2.1206 | 3.9696 | 4.2761 |
| (0, 0.25, −0.375) | 1.0302 | 1.4649 | 2.1080 | 3.8647 | 4.2770 |
| (0.25, −0.25, −0.25) | 0.9410 | 1.6131 | 2.0158 | 3.8654 | 4.1861 |
| (0.125, −0.125, 0.125) | 0.9854 | 1.4989 | 2.1180 | 3.9196 | 4.2408 |
| (0.125, −0.25, 0) | 0.9501 | 1.5188 | 2.1172 | 3.9175 | 4.2324 |
| (0.125, −0.125, 0.25) | 0.9596 | 1.5140 | 2.1157 | 3.8949 | 4.2532 |
| (0.125, 0.375, 0) | 0.9692 | 1.5285 | 2.1144 | 3.9897 | 4.2813 |
| (0.125, −0.375, 0.375) | 0.9844 | 1.5233 | 2.0964 | 3.8709 | 4.2486 |
| (0.25, −0.375, −0.25) | 0.8984 | 1.6364 | 2.0004 | 3.8714 | 4.2043 |
| (0.125, −0.125, 0) | 1.0119 | 1.4880 | 2.1114 | 3.9158 | 4.2233 |
| (0, 0.25, 0.375) | 1.0298 | 1.4203 | 2.0679 | 3.8749 | 4.2640 |
| (0.25, −0.125, −0.375) | 0.9448 | 1.6084 | 2.0160 | 3.8755 | 4.2017 |
| (0.125, 0, −0.125) | 1.0352 | 1.4721 | 2.1079 | 3.9125 | 4.2214 |
| (0.125, 0.25, 0) | 1.0031 | 1.4968 | 2.1078 | 3.9895 | 4.2668 |
| (0, 0.125, 0.25) | 1.0711 | 1.4104 | 2.1074 | 3.8822 | 4.2598 |
| (0.125, 0.125, −0.125) | 1.0127 | 1.4912 | 2.1074 | 3.9434 | 4.2444 |
| (0.125, 0, 0) | 1.0461 | 1.4655 | 2.1072 | 3.9371 | 4.2286 |
| (0.125, 0, −0.25) | 0.9996 | 1.4931 | 2.1002 | 3.8783 | 4.2265 |
| (0.125, 0.125, 0) | 1.0362 | 1.4694 | 2.1054 | 3.9680 | 4.2449 |
| (0.25, −0.375, 0.375) | 0.9264 | 1.6377 | 2.0475 | 3.8807 | 4.2291 |
| (0.125, 0.375, 0.125) | 0.9880 | 1.5098 | 2.1028 | 3.9871 | 4.2762 |
| (0.375, −0.375, −0.375) | 0.8775 | 1.7167 | 1.9459 | 3.8828 | 4.2143 |
| (0.125, 0.25, −0.125) | 0.9794 | 1.5214 | 2.1016 | 3.9646 | 4.2695 |
| (0.125, 0, 0.375) | 0.9813 | 1.5114 | 2.0759 | 3.8831 | 4.2668 |
| (0.125, −0.125, −0.125) | 1.0221 | 1.4801 | 2.1007 | 3.8908 | 4.2126 |
| (0, 0.375, 0.5) | 1.0096 | 1.4241 | 2.0484 | 3.8844 | 4.2640 |
| (0.25, −0.25, 0.375) | 0.9275 | 1.6333 | 2.0429 | 3.8853 | 4.2307 |
| (0.125, 0.5, 0.25) | 0.9822 | 1.5220 | 2.0990 | 3.9366 | 4.2668 |
| (0.125, 0.125, −0.375) | 0.9763 | 1.5305 | 2.0643 | 3.8856 | 4.2640 |
| (0.125, −0.375, −0.25) | 0.9497 | 1.5094 | 2.0551 | 3.8857 | 4.2318 |
| (0.25, −0.125, 0.5) | 0.9310 | 1.6181 | 2.0135 | 3.8871 | 4.2258 |
| (0.125, 0, 0.125) | 1.0289 | 1.4718 | 2.0974 | 3.9407 | 4.2455 |
| (0.25, 0.5, −0.375) | 0.8900 | 1.6331 | 1.9806 | 3.8880 | 4.2226 |
| (0.25, 0.5, 0.5) | 0.9044 | 1.6231 | 1.9975 | 3.8885 | 4.2215 |
| (0, 0.5, 0.25) | 1.0271 | 1.4465 | 2.0954 | 3.9300 | 4.2799 |
| (0.125, 0.125, 0.5) | 0.9799 | 1.5205 | 2.0437 | 3.8899 | 4.2736 |
| (0.125, 0.5, 0.5) | 0.9646 | 1.4961 | 2.0299 | 3.8899 | 4.2414 |
| (0.125, 0.375, −0.125) | 0.9500 | 1.5427 | 2.0945 | 3.9654 | 4.2789 |
| (0.375, −0.375, 0.5) | 0.8808 | 1.7149 | 1.9550 | 3.8904 | 4.2249 |
| (0, 0.375, −0.375) | 1.0197 | 1.4467 | 2.0776 | 3.8905 | 4.2742 |
| (0.25, −0.125, −0.25) | 0.9571 | 1.5988 | 2.0149 | 3.8908 | 4.1874 |
| (0.125, −0.25, −0.125) | 0.9734 | 1.5053 | 2.0909 | 3.8926 | 4.2202 |
| (0.25, −0.25, −0.125) | 0.9307 | 1.6285 | 2.0109 | 3.8928 | 4.1933 |
| (0.375, −0.375, −0.25) | 0.8691 | 1.7314 | 1.9327 | 3.8934 | 4.2161 |
| (0.125, 0.125, −0.25) | 0.9845 | 1.5175 | 2.0902 | 3.9084 | 4.2521 |
| (0.125, 0.5, −0.375) | 0.9530 | 1.5050 | 2.0245 | 3.8949 | 4.2438 |
| (0, 0.5, 0.5) | 1.0039 | 1.4163 | 2.0361 | 3.8950 | 4.2602 |
| (0.125, 0.5, −0.125) | 0.9288 | 1.5447 | 2.0885 | 3.9459 | 4.2662 |
| (0, 0.375, 0.375) | 1.0147 | 1.4163 | 2.0490 | 3.8974 | 4.2617 |
| (0.375, 0.5, −0.375) | 0.8438 | 1.7283 | 1.9286 | 3.8980 | 4.2307 |
| (0.25, −0.375, −0.125) | 0.8731 | 1.6578 | 2.0057 | 3.8981 | 4.2156 |
| (0.125, 0.25, 0.125) | 1.0115 | 1.4796 | 2.0863 | 3.9885 | 4.2646 |
| (0.125, −0.375, −0.125) | 0.9317 | 1.5297 | 2.0863 | 3.9161 | 4.2414 |
| (0, 0.25, 0.25) | 1.0489 | 1.4109 | 2.0850 | 3.9044 | 4.2613 |
| (0.125, 0.125, 0.125) | 1.0327 | 1.4637 | 2.0843 | 3.9693 | 4.2536 |
| (0.125, 0, 0.25) | 1.0012 | 1.4887 | 2.0841 | 3.9195 | 4.2620 |
| (0.375, 0.5, 0.5) | 0.8545 | 1.7181 | 1.9423 | 3.9009 | 4.2294 |
| (0, 0.5, 0.375) | 1.0123 | 1.4264 | 2.0531 | 3.9040 | 4.2662 |
| (0.25, 0.5, −0.25) | 0.8705 | 1.6552 | 1.9809 | 3.9040 | 4.2323 |
| (0, 0.375, 0.25) | 1.0318 | 1.4244 | 2.0802 | 3.9244 | 4.2685 |
| (0.125, 0.5, 0.375) | 0.9764 | 1.5055 | 2.0604 | 3.9048 | 4.2509 |
| (0.375, −0.25, −0.375) | 0.9227 | 1.7015 | 1.9375 | 3.9050 | 4.2106 |
| (0.375, 0.5, −0.25) | 0.8347 | 1.7498 | 1.9173 | 3.9087 | 4.2404 |
| (0.25, 0.5, 0.375) | 0.9118 | 1.6288 | 2.0216 | 3.9090 | 4.2326 |
| (0.5, 0.5, 0.5) | 0.8245 | 1.7535 | 1.9126 | 3.9095 | 4.2390 |
| (0.125, 0.25, −0.375) | 0.9685 | 1.5313 | 2.0373 | 3.9109 | 4.2734 |
| (0.125, 0.25, −0.25) | 0.9670 | 1.5371 | 2.0721 | 3.9307 | 4.2722 |
| (0.375, −0.375, −0.125) | 0.8591 | 1.7522 | 1.9224 | 3.9127 | 4.2278 |
| (0.375, −0.25, −0.25) | 0.9202 | 1.7067 | 1.9302 | 3.9128 | 4.2028 |
| (0.375, −0.375, 0.375) | 0.8651 | 1.7251 | 1.9546 | 3.9136 | 4.2436 |
| (0.125, 0.375, 0.5) | 0.9605 | 1.4992 | 2.0108 | 3.9141 | 4.2545 |
| (0.5, 0.5, 0.375) | 0.8135 | 1.7614 | 1.9080 | 3.9141 | 4.2441 |
| (0.125, 0.25, 0.5) | 0.9692 | 1.5100 | 2.0164 | 3.9143 | 4.2705 |
| (0.125, 0.375, −0.375) | 0.9569 | 1.5196 | 2.0212 | 3.9147 | 4.2625 |
| (0.25, −0.375, 0.25) | 0.8990 | 1.6522 | 2.0534 | 3.9152 | 4.2436 |
| (0.125, 0.5, −0.25) | 0.9416 | 1.5275 | 2.0483 | 3.9157 | 4.2540 |
| (0.125, 0.125, 0.375) | 0.9876 | 1.4970 | 2.0403 | 3.9164 | 4.2743 |
| (0.125, 0.375, 0.25) | 0.9859 | 1.4961 | 2.0675 | 3.9608 | 4.2647 |
| (0.375, 0.5, 0.375) | 0.8529 | 1.7235 | 1.9503 | 3.9173 | 4.2391 |
| (0.25, −0.125, −0.125) | 0.9697 | 1.6006 | 2.0101 | 3.9181 | 4.1888 |
| (0.375, −0.25, 0.5) | 0.9173 | 1.7053 | 1.9377 | 3.9188 | 4.2316 |
| (0.25, −0.25, 0) | 0.9108 | 1.6426 | 2.0163 | 3.9193 | 4.2117 |
| (0.25, 0, −0.375) | 0.9132 | 1.6187 | 1.9854 | 3.9199 | 4.2306 |
| (0.25, −0.25, 0.25) | 0.8969 | 1.6401 | 2.0395 | 3.9205 | 4.2408 |
| (0.25, −0.125, 0.375) | 0.9175 | 1.6186 | 2.0095 | 3.9215 | 4.2463 |
| (0.25, −0.375, 0) | 0.8485 | 1.6689 | 2.0242 | 3.9232 | 4.2318 |
| (0.5, 0.5, 0.25) | 0.7994 | 1.7815 | 1.8967 | 3.9246 | 4.2550 |
| (0.375, 0.5, −0.125) | 0.8214 | 1.7701 | 1.9150 | 3.9256 | 4.2516 |
| (0.5, 0.375, 0.375) | 0.8401 | 1.7506 | 1.9016 | 3.9264 | 4.2351 |
| (0.125, 0.125, 0.25) | 1.0084 | 1.4748 | 2.0570 | 3.9485 | 4.2658 |
| (0.25, 0.5, −0.125) | 0.8467 | 1.6743 | 1.9990 | 3.9287 | 4.2444 |
| (0.5, 0.375, 0.5) | 0.8318 | 1.7490 | 1.8998 | 3.9288 | 4.2426 |
| (0.125, 0.375, −0.25) | 0.9516 | 1.5398 | 2.0556 | 3.9338 | 4.2719 |
| (0.25, 0.375, −0.375) | 0.8821 | 1.6408 | 1.9543 | 3.9310 | 4.2474 |
| (0.375, −0.375, 0) | 0.8423 | 1.7650 | 1.9211 | 3.9310 | 4.2445 |
| (0.125, 0.375, 0.375) | 0.9709 | 1.4914 | 2.0297 | 3.9313 | 4.2549 |
| (0.25, 0, −0.25) | 0.9325 | 1.6075 | 1.9972 | 3.9318 | 4.2103 |
| (0.375, −0.25, −0.125) | 0.9188 | 1.7216 | 1.9190 | 3.9323 | 4.2099 |
| (0.25, −0.375, 0.125) | 0.8566 | 1.6645 | 2.0443 | 3.9329 | 4.2445 |
| (0.25, −0.25, 0.125) | 0.8919 | 1.6448 | 2.0287 | 3.9331 | 4.2323 |
| (0.25, 0.375, 0.5) | 0.8906 | 1.6207 | 1.9604 | 3.9340 | 4.2382 |
| (0.5, 0.375, 0.25) | 0.8311 | 1.7652 | 1.8957 | 3.9341 | 4.2389 |
| (0.5, 0.5, 0.125) | 0.8029 | 1.8026 | 1.8854 | 3.9343 | 4.2638 |
| (0.125, 0.25, 0.25) | 0.9965 | 1.4774 | 2.0502 | 3.9655 | 4.2637 |
| (0.25, 0, 0.5) | 0.9096 | 1.6169 | 1.9738 | 3.9352 | 4.2544 |
| (0.375, −0.375, 0.25) | 0.8367 | 1.7430 | 1.9443 | 3.9356 | 4.2583 |
| (0.125, 0.25, 0.375) | 0.9758 | 1.4890 | 2.0214 | 3.9359 | 4.2659 |
| (0.375, 0.5, 0.25) | 0.8310 | 1.7413 | 1.9482 | 3.9368 | 4.2535 |
| (0.5, 0.5, 0) | 0.8044 | 1.8118 | 1.8807 | 3.9378 | 4.2668 |
| (0.5, 0.375, −0.375) | 0.8071 | 1.7619 | 1.8906 | 3.9390 | 4.2584 |
| (0.25, 0.5, 0.25) | 0.9040 | 1.6443 | 2.0393 | 3.9391 | 4.2489 |
| (0.375, 0.5, 0) | 0.8061 | 1.7753 | 1.9232 | 3.9406 | 4.2601 |
| (0.375, −0.375, 0.125) | 0.8289 | 1.7603 | 1.9302 | 3.9413 | 4.2581 |
| (0.375, 0.375, −0.375) | 0.8297 | 1.7315 | 1.8981 | 3.9417 | 4.2531 |
| (0.375, 0.375, 0.5) | 0.8402 | 1.7139 | 1.9093 | 3.9430 | 4.2412 |

BoltzTraP2 returned 2.1640 eV for the valence band's top and 3.8205 eV for the conduction band's bottom. Their difference is a gap of 1.657 eV, against 0.852 eV in the run that relaxed the cell, which had rVV10 and other settings, and no Hubbard term. The gap is left as it is, with no hybrid's correction.

A series can swing between its points, so 40 further k-points beside the edges were calculated and kept out of the fit:

| k | V1 calculated | V1 fitted | C1 calculated | C1 fitted |
| --- | --- | --- | --- | --- |
| (0.004, −0.009, 0.495) | 2.1199 | 2.1199 | 3.8205 | 3.8205 |
| (−0.02, −0.007, −0.486) | 2.1183 | 2.1183 | 3.8223 | 3.8223 |
| (−0.012, 0.024, 0.465) | 2.1193 | 2.1193 | 3.8216 | 3.8217 |
| (−0.051, 0.044, −0.472) | 2.1170 | 2.1170 | 3.8242 | 3.8243 |
| (0.004, 0.116, 0.495) | 2.1076 | 2.1077 | 3.8314 | 3.8315 |
| (−0.02, 0.119, −0.486) | 2.1144 | 2.1144 | 3.8259 | 3.8260 |
| (−0.012, 0.149, 0.465) | 2.1016 | 2.1016 | 3.8347 | 3.8347 |
| (−0.051, 0.169, −0.472) | 2.1132 | 2.1132 | 3.8274 | 3.8274 |
| (0.004, 0.116, −0.13) | 2.1577 | 2.1577 | 3.9112 | 3.9111 |
| (−0.02, 0.119, −0.111) | 2.1581 | 2.1580 | 3.9135 | 3.9135 |
| (−0.012, 0.149, −0.16) | 2.1593 | 2.1593 | 3.9064 | 3.9064 |
| (−0.051, 0.169, −0.097) | 2.1569 | 2.1568 | 3.9183 | 3.9183 |
| (0.004, 0.241, −0.005) | 2.1542 | 2.1542 | 3.9485 | 3.9484 |
| (−0.02, 0.244, 0.014) | 2.1504 | 2.1503 | 3.9409 | 3.9409 |
| (−0.012, 0.274, −0.035) | 2.1598 | 2.1598 | 3.9491 | 3.9490 |
| (−0.051, 0.294, 0.028) | 2.1432 | 2.1432 | 3.9395 | 3.9394 |
| (0.004, 0.241, −0.13) | 2.1610 | 2.1610 | 3.9316 | 3.9316 |
| (−0.02, 0.244, −0.111) | 2.1640 | 2.1639 | 3.9317 | 3.9316 |
| (−0.012, 0.274, −0.16) | 2.1594 | 2.1594 | 3.9263 | 3.9263 |
| (−0.051, 0.294, −0.097) | 2.1620 | 2.1619 | 3.9373 | 3.9372 |
| (0.004, 0.366, −0.005) | 2.1570 | 2.1570 | 3.9702 | 3.9702 |
| (−0.02, 0.369, 0.014) | 2.1538 | 2.1538 | 3.9645 | 3.9644 |
| (−0.012, 0.399, −0.035) | 2.1600 | 2.1600 | 3.9701 | 3.9701 |
| (−0.051, 0.419, 0.028) | 2.1469 | 2.1469 | 3.9641 | 3.9640 |
| (0.004, 0.491, −0.005) | 2.1582 | 2.1581 | 3.9792 | 3.9792 |
| (−0.02, 0.494, 0.014) | 2.1566 | 2.1565 | 3.9782 | 3.9782 |
| (−0.012, −0.476, −0.035) | 2.1558 | 2.1558 | 3.9783 | 3.9783 |
| (−0.051, −0.456, 0.028) | 2.1491 | 2.1491 | 3.9786 | 3.9785 |
| (0.129, −0.259, 0.495) | 2.0927 | 2.0927 | 3.8302 | 3.8302 |
| (0.105, −0.256, −0.486) | 2.0919 | 2.0918 | 3.8311 | 3.8311 |
| (0.113, −0.226, 0.465) | 2.1051 | 2.1050 | 3.8295 | 3.8295 |
| (0.074, −0.206, −0.472) | 2.0996 | 2.0996 | 3.8283 | 3.8283 |
| (0.129, −0.134, 0.495) | 2.0992 | 2.0992 | 3.8288 | 3.8287 |
| (0.105, −0.131, −0.486) | 2.1056 | 2.1056 | 3.8232 | 3.8232 |
| (0.113, −0.101, 0.465) | 2.1041 | 2.1042 | 3.8327 | 3.8327 |
| (0.074, −0.081, −0.472) | 2.1121 | 2.1120 | 3.8220 | 3.8221 |
| (0.129, −0.134, −0.38) | 2.0925 | 2.0925 | 3.8310 | 3.8311 |
| (0.105, −0.131, −0.361) | 2.0988 | 2.0989 | 3.8327 | 3.8327 |
| (0.113, −0.101, −0.41) | 2.0997 | 2.0998 | 3.8283 | 3.8283 |
| (0.074, −0.081, −0.347) | 2.1109 | 2.1109 | 3.8368 | 3.8369 |

Over all the bands, weighted by how near each level is to its edge, the root mean square miss is 0.1 meV. The series overshoots the calculated edges by 2 meV at most.

### Valleys and band edges

A valley is a minimum of a band's distance from the gap. Minima with a barrier of under 15 meV between them count as one valley, which is placed at a point of symmetry if it holds one, and its depth is that of its lowest point. These lie within 0.3 eV of their edge. Copies are those that symmetry makes, less any that are joined in that way, and more copies or bands hold more carriers at the same energy. Each band here holds one electron to a cell, since the two spins are counted apart.

| Carriers | k | Depth (eV) | Copies | Bands |
| --- | --- | --- | --- | --- |
| holes | (0, 0.5, 0) | 0.000 | 1 | 1 |
| electrons | (0, 0, 0.5) | 0.000 | 1 | 1 |

The highest valence band is 0.34 eV wide among the calculated points, and the lowest conduction band 0.23 eV.

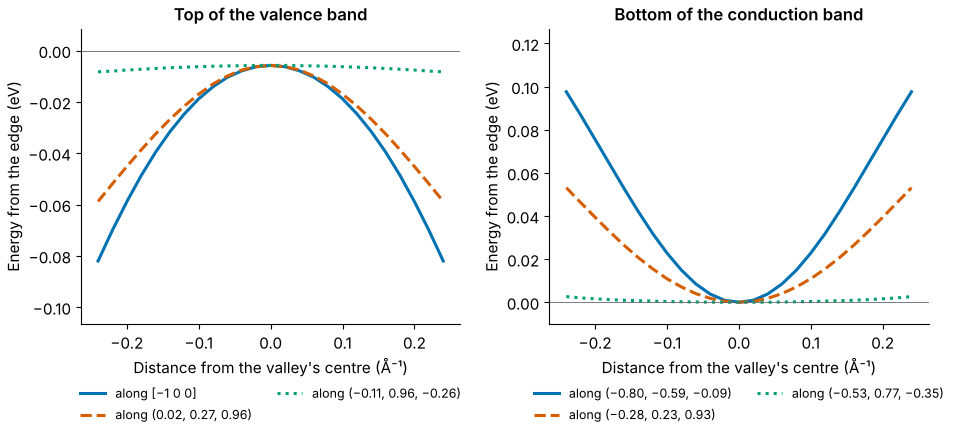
The interpolated bands of MgCu2Se3O8 (S817) near each edge, in r²SCAN+U, along the three principal axes of that side's conductivity. Thick lines are the band at the edge, and thin ones any of the next three that come into view. The two panels have their own scales.

The band at the holes' edge, in eV from that edge, through k = (0, 0.5, 0):

| Distance (Å⁻¹) | Along [−1 0 0] | Along (0.02, 0.27, 0.96) | Along (−0.11, 0.96, −0.26) |
| --- | --- | --- | --- |
| −0.24 | −0.0820 | −0.0588 | −0.0083 |
| −0.22 | −0.0700 | −0.0519 | −0.0080 |
| −0.20 | −0.0589 | −0.0452 | −0.0076 |
| −0.18 | −0.0487 | −0.0387 | −0.0073 |
| −0.16 | −0.0396 | −0.0325 | −0.0070 |
| −0.14 | −0.0316 | −0.0268 | −0.0067 |
| −0.12 | −0.0247 | −0.0216 | −0.0065 |
| −0.10 | −0.0188 | −0.0170 | −0.0063 |
| −0.08 | −0.0141 | −0.0130 | −0.0061 |
| −0.06 | −0.0104 | −0.0099 | −0.0060 |
| −0.04 | −0.0079 | −0.0076 | −0.0059 |
| −0.02 | −0.0063 | −0.0063 | −0.0058 |
| 0.00 | −0.0058 | −0.0058 | −0.0058 |
| 0.02 | −0.0063 | −0.0063 | −0.0058 |
| 0.04 | −0.0079 | −0.0076 | −0.0059 |
| 0.06 | −0.0104 | −0.0099 | −0.0060 |
| 0.08 | −0.0141 | −0.0130 | −0.0061 |
| 0.10 | −0.0188 | −0.0170 | −0.0063 |
| 0.12 | −0.0247 | −0.0216 | −0.0065 |
| 0.14 | −0.0316 | −0.0268 | −0.0067 |
| 0.16 | −0.0396 | −0.0325 | −0.0070 |
| 0.18 | −0.0487 | −0.0387 | −0.0073 |
| 0.20 | −0.0589 | −0.0452 | −0.0076 |
| 0.22 | −0.0700 | −0.0519 | −0.0080 |
| 0.24 | −0.0820 | −0.0588 | −0.0083 |

Its rise is its mean move away from the gap at ±0.04 Å⁻¹, and a parabola has m/mₑ = 3.81 eV Å² × k² over that rise. These masses are the fitted series' at this one point, and the next section's average over all the warm carriers.

| Along | Rise (meV) | Mass (mₑ) |
| --- | --- | --- |
| [−1 0 0] | 2.10 | 2.9 |
| (0.02, 0.27, 0.96) | 1.80 | 3.4 |
| (−0.11, 0.96, −0.26) | 0.10 | flat |

The band at the electrons' edge, in eV from that edge, through k = (0, 0, 0.5):

| Distance (Å⁻¹) | Along (−0.80, −0.59, −0.09) | Along (−0.28, 0.23, 0.93) | Along (−0.53, 0.77, −0.35) |
| --- | --- | --- | --- |
| −0.24 | 0.0976 | 0.0531 | 0.0026 |
| −0.22 | 0.0868 | 0.0462 | 0.0020 |
| −0.20 | 0.0755 | 0.0394 | 0.0016 |
| −0.18 | 0.0642 | 0.0328 | 0.0012 |
| −0.16 | 0.0529 | 0.0265 | 0.0009 |
| −0.14 | 0.0421 | 0.0207 | 0.0007 |
| −0.12 | 0.0319 | 0.0155 | 0.0005 |
| −0.10 | 0.0228 | 0.0109 | 0.0003 |
| −0.08 | 0.0149 | 0.0071 | 0.0002 |
| −0.06 | 0.0085 | 0.0040 | 0.0001 |
| −0.04 | 0.0038 | 0.0018 | 0.0000 |
| −0.02 | 0.0009 | 0.0004 | 0.0000 |
| 0.00 | 0.0000 | 0.0000 | 0.0000 |
| 0.02 | 0.0009 | 0.0004 | 0.0000 |
| 0.04 | 0.0038 | 0.0018 | 0.0000 |
| 0.06 | 0.0085 | 0.0040 | 0.0001 |
| 0.08 | 0.0149 | 0.0071 | 0.0002 |
| 0.10 | 0.0228 | 0.0109 | 0.0003 |
| 0.12 | 0.0319 | 0.0155 | 0.0005 |
| 0.14 | 0.0421 | 0.0207 | 0.0007 |
| 0.16 | 0.0529 | 0.0265 | 0.0009 |
| 0.18 | 0.0642 | 0.0328 | 0.0012 |
| 0.20 | 0.0755 | 0.0394 | 0.0016 |
| 0.22 | 0.0868 | 0.0462 | 0.0020 |
| 0.24 | 0.0976 | 0.0531 | 0.0026 |

Its rises and masses are found in the same way.

| Along | Rise (meV) | Mass (mₑ) |
| --- | --- | --- |
| (−0.80, −0.59, −0.09) | 3.80 | 1.6 |
| (−0.28, 0.23, 0.93) | 1.80 | 3.4 |
| (−0.53, 0.77, −0.35) | 0.00 | flat |

### Effective masses

The mass that counts for conduction averages over every valley and band that the carriers occupy. With one time τ between collisions, σ = ne²τ/m, so the calculated σ/τ and n give the tensor 1/m without any knowledge of τ.

For holes at 300 K, BoltzTraP2 returned these densities and conductivities, with σ/τ in 10¹⁶ S/(m s):

| Fermi level into the band (eV) | Holes per cm³ | xx | xy | xz | yy | yz | zz |
| --- | --- | --- | --- | --- | --- | --- | --- |
| −0.260 | 1.17×10¹⁶ | 0.0149 | 0.0013 | −0.0006 | 0.0018 | 0.0007 | 0.0042 |
| −0.240 | 2.54×10¹⁶ | 0.0323 | 0.0029 | −0.0013 | 0.0038 | 0.0015 | 0.0091 |
| −0.220 | 5.50×10¹⁶ | 0.0700 | 0.0062 | −0.0028 | 0.0083 | 0.0033 | 0.0197 |
| −0.200 | 1.19×10¹⁷ | 0.1518 | 0.0135 | −0.0062 | 0.0179 | 0.0071 | 0.0427 |
| −0.180 | 2.58×10¹⁷ | 0.3290 | 0.0293 | −0.0133 | 0.0388 | 0.0154 | 0.0925 |
| −0.160 | 5.59×10¹⁷ | 0.7128 | 0.0636 | −0.0289 | 0.0840 | 0.0334 | 0.2003 |
| −0.140 | 1.21×10¹⁸ | 1.5435 | 0.1376 | −0.0626 | 0.1819 | 0.0722 | 0.4336 |
| −0.120 | 2.62×10¹⁸ | 3.3385 | 0.2978 | −0.1353 | 0.3934 | 0.1560 | 0.9371 |
| −0.100 | 5.65×10¹⁸ | 7.2030 | 0.6428 | −0.2919 | 0.8484 | 0.3356 | 2.0187 |
| −0.080 | 1.21×10¹⁹ | 15.4589 | 1.3808 | −0.6260 | 1.8191 | 0.7157 | 4.3179 |
| −0.060 | 2.58×10¹⁹ | 32.8128 | 2.9368 | −1.3267 | 3.8530 | 1.4992 | 9.0996 |
| −0.040 | 5.37×10¹⁹ | 68.1257 | 6.1214 | −2.7465 | 7.9640 | 3.0270 | 18.6162 |

Between those rows, the 1.0×10¹⁷ holes per cm³ of a net doping of 10¹⁷ have this σ/τ, in the same unit:

```
    0.127453     0.011364    -0.005169
    0.011364     0.015026     0.005969
   -0.005169     0.005969     0.035824
```

Dividing by ne²/mₑ = 0.2818, also in that unit, gives 1/m in 1/mₑ:

```
    0.45229     0.04033    -0.01834
    0.04033     0.05332     0.02118
   -0.01834     0.02118     0.12713
```

Its principal masses are 2.2 along [1 0 0], 7.5 along (0.02, 0.27, 0.96) and 23 along (−0.11, 0.96, −0.26). The conductivity mass of grains side by side is their harmonic mean, 4.74 mₑ. The Fermi level lies 0.205 eV from the edge, inside the gap, where one parabolic band of free electrons would hold 9.20×10¹⁵ per cm³. The density-of-states mass is therefore (1.00×10¹⁷/9.20×10¹⁵)^(2/3) = 4.91 mₑ.

With four different tenths of the k-points left out of the fit, though never the two at the edges, the conductivity mass is 4.743, 4.741, 4.742 and 4.744. Its largest change, 0.0031 mₑ, is taken as the error from the sampling.

For electrons at 300 K, BoltzTraP2 returned these densities and conductivities, with σ/τ in 10¹⁶ S/(m s):

| Fermi level into the band (eV) | Electrons per cm³ | xx | xy | xz | yy | yz | zz |
| --- | --- | --- | --- | --- | --- | --- | --- |
| −0.257 | 1.24×10¹⁶ | 0.0097 | 0.0058 | −0.0003 | 0.0059 | 0.0017 | 0.0052 |
| −0.237 | 2.69×10¹⁶ | 0.0210 | 0.0125 | −0.0006 | 0.0128 | 0.0036 | 0.0113 |
| −0.217 | 5.82×10¹⁶ | 0.0455 | 0.0270 | −0.0012 | 0.0277 | 0.0079 | 0.0245 |
| −0.197 | 1.26×10¹⁷ | 0.0985 | 0.0586 | −0.0026 | 0.0601 | 0.0171 | 0.0530 |
| −0.177 | 2.73×10¹⁷ | 0.2135 | 0.1270 | −0.0056 | 0.1302 | 0.0371 | 0.1149 |
| −0.157 | 5.92×10¹⁷ | 0.4625 | 0.2752 | −0.0122 | 0.2821 | 0.0805 | 0.2489 |
| −0.137 | 1.28×10¹⁸ | 1.0013 | 0.5957 | −0.0264 | 0.6108 | 0.1742 | 0.5389 |
| −0.117 | 2.78×10¹⁸ | 2.1648 | 1.2879 | −0.0571 | 1.3207 | 0.3767 | 1.1649 |
| −0.097 | 5.99×10¹⁸ | 4.6662 | 2.7760 | −0.1226 | 2.8480 | 0.8120 | 2.5099 |
| −0.077 | 1.29×10¹⁹ | 9.9941 | 5.9451 | −0.2604 | 6.1054 | 1.7394 | 5.3711 |
| −0.057 | 2.74×10¹⁹ | 21.1251 | 12.5639 | −0.5407 | 12.9298 | 3.6778 | 11.3330 |
| −0.037 | 5.71×10¹⁹ | 43.5073 | 25.8660 | −1.0732 | 26.7322 | 7.5783 | 23.2547 |

Between those rows, the 1.0×10¹⁷ electrons per cm³ of a net doping of 10¹⁷ have this σ/τ, in the same unit:

```
    0.078083     0.046457    -0.002065
    0.046457     0.047620     0.013585
   -0.002065     0.013585     0.042030
```

Dividing by ne²/mₑ = 0.2818, also in that unit, gives 1/m in 1/mₑ:

```
    0.27709     0.16486    -0.00733
    0.16486     0.16899     0.04821
   -0.00733     0.04821     0.14915
```

Its principal masses are 2.5 along (0.80, 0.59, 0.09), 6.1 along (−0.28, 0.23, 0.93) and over 30 along (−0.53, 0.77, −0.35). The conductivity mass of grains side by side is their harmonic mean, 5.04 mₑ. The Fermi level lies 0.203 eV from the edge, inside the gap, where one parabolic band of free electrons would hold 9.92×10¹⁵ per cm³. The density-of-states mass is therefore (1.00×10¹⁷/9.92×10¹⁵)^(2/3) = 4.67 mₑ.

With four different tenths of the k-points left out of the fit, though never the two at the edges, the conductivity mass is 5.040, 5.047, 5.048 and 5.043. Its largest change, 0.0079 mₑ, is taken as the error from the sampling. BoltzTraP2's four fits and sums, for both carriers, took 12 s on 4 CPUs (AMD EPYC).

Hotter carriers reach further from the edge, where a band is no longer a parabola and other valleys begin:

| Carriers | T (K) | Lightest | Middle | Heaviest | Conductivity mass | Density-of-states mass |
| --- | --- | --- | --- | --- | --- | --- |
| holes | 300 | 2.19 | 7.54 | 23.3 | 4.74 | 4.91 |
| holes | 600 | 2.60 | 13.7 | over 30 | 6.12 | 4.35 |
| holes | 900 | 3.14 | 21.5 | over 30 | 7.69 | 3.93 |
| electrons | 300 | 2.51 | 6.12 | over 30 | 5.04 | 4.67 |
| electrons | 600 | 4.03 | 11.5 | over 30 | 8.31 | 4.81 |
| electrons | 900 | 5.73 | 17.9 | over 30 | 12.0 | 4.55 |

### The undoped crystal

A band holds carriers as N = 2(m kT/2πħ²)^(3/2) levels at its edge would, with m the density-of-states mass above. Heat then excites nᵢ = √(N_c N_v) exp(−E_g/2kT) of each kind. The gap is 1.657 eV, as these bands have it, and is kept at its value for atoms at rest.

| T (K) | N_c (per cm³) | N_v (per cm³) | E_g/2kT | nᵢ (per cm³) | Fermi level above the valence top (eV) |
| --- | --- | --- | --- | --- | --- |
| 300 | 2.53×10²⁰ | 2.73×10²⁰ | 32.04 | 3.20×10⁶ | 0.829 |
| 600 | 7.48×10²⁰ | 6.43×10²⁰ | 16.02 | 7.65×10¹³ | 0.824 |
| 900 | 1.27×10²¹ | 1.01×10²¹ | 10.68 | 2.61×10¹⁶ | 0.820 |

### Limits

A mass's error bar is its largest change when a tenth of the k-points is left out of the fit. That covers the sampling alone, and not the functional or the model. Spin–orbit coupling is left out of S817, though heavy elements make up much of a band edge in the run that relaxed the cell, so that side's mass is uncertain. Any open shell's filling is the one in which the run settled, and wasn't compared with others. No Boltzmann mobility is given. Moments that heat has disordered would scatter the carriers and change their bands, which this calculation leaves out. Whether the crystal can be doped is a question for its defects.
